# Simulated properties of CsPoF3, polymorph S3

The nominal charges in CsPoF3 are Cs +1, Po +2 and F -1. A structure search gave the polymorphs and their orderings their names. PET-MAD and PET-OMat are open learned potentials, and are named wherever they're used. Our DFT code, like VASP, is a plane-wave DFT code. These logs supplement a report on the compound, whose other calculations supply the inputs that aren't derived here.

S3, an ordered state, as partly relaxed in r²SCAN+rVV10 with no U, in fractional coordinates:
P1; a 9.437, b 9.500, c 11.408, α 79.3, β 79.3, γ 85.2
Cs 0.249 0.740 0.739
Cs 0.762 0.764 0.736
Cs 0.065 0.546 0.453
Cs 0.942 0.957 0.029
Cs 0.745 0.234 0.751
Cs 0.282 0.257 0.719
Cs 0.563 0.046 0.448
Cs 0.463 0.429 0.035
Po 0.795 0.352 0.231
Po 0.089 0.222 0.233
Po 0.964 0.440 0.942
Po 0.291 0.900 0.242
Po 0.576 0.741 0.235
Po 0.572 0.540 0.520
Po 0.451 0.944 0.957
Po 0.052 0.042 0.519
F 0.034 0.248 0.568
F 0.758 0.483 0.891
F 0.037 0.815 0.542
F 0.192 0.451 0.922
F 0.343 0.548 0.533
F 0.962 0.666 0.936
F 0.763 0.532 0.592
F 0.000 0.244 0.872
F 0.506 0.512 0.270
F 0.794 0.489 0.368
F 0.501 0.486 0.704
F 0.018 0.512 0.757
F 0.545 0.747 0.570
F 0.246 0.967 0.907
F 0.570 0.312 0.541
F 0.682 0.956 0.930
F 0.826 0.055 0.544
F 0.445 0.171 0.933
F 0.263 0.031 0.559
F 0.458 0.731 0.918
F 0.787 0.251 0.069
F 0.689 0.933 0.228
F 0.004 0.990 0.708
F 0.503 0.992 0.768
Cs has 5 to 12 F at 2.88–3.63 Å (uncounted ones from 3.54); Po has 0 to 5 F at 2.07–2.27 Å.
By those neighbours, the Cs polyhedra share corners, edges and faces with one another and form a three-dimensional network; no two Po share an anion. All the bonds between cations and anions together form isolated groups and a three-dimensional network.

A calculation below may use another cell or other axes, or relax the structure again.

## Charges and bonding of CsPoF3 in polymorph S3

It is one ordered structure, in space group P1.

Bader's analysis divides space at the surfaces across which the electron density has no gradient, so that each nucleus has a basin. The basins were found in the density of all electrons, rebuilt from the projector-augmented waves, with the weights of Yu and Trinkle in critic2. The smooth valence density was then added up in them, since a grid can't resolve the cusps at the nuclei.

The cell has 40 atoms, and these vectors in Å, which fix the axes x, y and z and all fractional coordinates: a₁ = (9.4373, 0.0000, 0.0000); a₂ = (0.7975, 9.4663, 0.0000); a₃ = (2.1145, 1.9389, 11.0412). The density is that of r²SCAN+rVV10 in VASP at 600 eV, on a 2×2×2 mesh of k-points, and is tabulated on a grid of 144×144×180 points.

```
       N       E                     dE             d eps       ncg     rms          rms(c)
DAV:   1    -0.844118046495E+03   -0.84412E+03   -0.75569E+00  5736   0.182E+01    0.349E+00
DAV:   2    -0.844067616024E+03    0.50430E-01   -0.94540E-01  6616   0.688E+00    0.317E+00
DAV:   3    -0.844054117865E+03    0.13498E-01   -0.10965E-01  6832   0.196E+00    0.253E+00
DAV:   4    -0.844050217329E+03    0.39005E-02   -0.39288E-02  6440   0.151E+00    0.109E+00
DAV:   5    -0.844038580734E+03    0.11637E-01   -0.25528E-02  6528   0.121E+00    0.354E-01
DAV:   6    -0.844038645863E+03   -0.65129E-04   -0.16638E-02  6512   0.640E-01    0.133E-01
DAV:   7    -0.844038359468E+03    0.28640E-03   -0.11882E-03  6000   0.208E-01    0.758E-02
DAV:   8    -0.844038155215E+03    0.20425E-03   -0.41901E-04  5280   0.105E-01    0.407E-02
DAV:   9    -0.844038118919E+03    0.36296E-04   -0.20135E-04  5480   0.805E-02    0.380E-02
DAV:  10    -0.844038116473E+03    0.24458E-05   -0.13782E-04  5088   0.498E-02    0.187E-02
DAV:  11    -0.844038121852E+03   -0.53791E-05   -0.35759E-05  3392   0.514E-02
   1 F= -.84403812E+03 E0= -.84403812E+03  d E =-.453862E-56
```

This is critic2's table, with the atoms in order of atomic number. Volumes are in bohr³, each of 0.14818 Å³. The last column has the valence electrons in each basin, and the columns cp, ncp and mult, which label the sites, aren't used. Nor are Pop and Lap, the sums of the whole density and its Laplacian, which the cusps spoil.

```
* Integrated atomic properties
# Integrable properties 1 to 4
# Id   cp   ncp   Name  Z   mult     Volume            Pop             Lap          electrons
  1    1    1      F    9   --   1.14578809E+02  9.75596007E+00  7.58871311E-01  7.75716848E+00
  2    2    2      F    9   --   1.07260362E+02  9.70695111E+00  8.03955123E-02  7.75372630E+00
  3    3    3      F    9   --   1.25218856E+02  9.72997064E+00 -7.06172403E-01  7.77550590E+00
  4    4    4      F    9   --   1.24287548E+02  9.76837740E+00 -8.31355914E-01  7.77016614E+00
  5    5    5      F    9   --   1.20283666E+02  9.78310236E+00 -1.39011988E+00  7.76899465E+00
  6    6    6      F    9   --   1.38295459E+02  9.72523721E+00 -7.94247540E-01  7.76588373E+00
  7    7    7      F    9   --   1.07942925E+02  9.71765809E+00 -2.46815480E-01  7.75126407E+00
  8    8    8      F    9   --   1.04583275E+02  9.95233689E+00 -8.24536101E-01  7.75727635E+00
  9    9    9      F    9   --   1.40565120E+02  9.76492720E+00  1.25051095E+00  7.79752495E+00
  10   10   10     F    9   --   1.19483188E+02  9.72167082E+00 -3.13363907E-02  7.78286444E+00
  11   11   11     F    9   --   1.08452311E+02  9.84380750E+00 -1.81384041E-01  7.72573598E+00
  12   12   12     F    9   --   1.06779981E+02  9.67938316E+00  7.00479498E-02  7.72063028E+00
  13   13   13     F    9   --   1.15670617E+02  9.69752263E+00  1.35976697E-01  7.77237330E+00
  14   14   14     F    9   --   1.17044514E+02  9.70372452E+00  3.13951522E+00  7.75596261E+00
  15   15   15     F    9   --   1.14918958E+02  9.78907907E+00 -6.71749403E-01  7.76527362E+00
  16   16   16     F    9   --   1.13560137E+02  9.73023469E+00 -1.65528104E+00  7.77639204E+00
  17   17   17     F    9   --   1.19121956E+02  9.95592557E+00  2.86014106E-01  7.75750050E+00
  18   18   18     F    9   --   1.20318222E+02  9.77663510E+00 -1.44289292E+00  7.76242550E+00
  19   19   19     F    9   --   1.18584709E+02  9.72780988E+00  7.89077859E-01  7.77111923E+00
  20   20   20     F    9   --   1.24756114E+02  9.78676457E+00  6.13335909E+00  7.77194418E+00
  21   21   21     F    9   --   1.16333146E+02  9.75355236E+00 -9.50197990E-01  7.77673161E+00
  22   22   22     F    9   --   1.46104107E+02  9.75551806E+00  2.69408105E-01  7.77739039E+00
  23   23   23     F    9   --   1.09579805E+02  9.65288200E+00  1.86884572E-01  7.72600288E+00
  24   24   24     F    9   --   1.09191769E+02  9.72458960E+00  1.02388180E+00  7.73497821E+00
  25   25   25     Cs   55  --   2.35188938E+02  5.25873010E+01  2.27120035E-01  8.06420182E+00
  26   26   26     Cs   55  --   2.28387294E+02  5.25867346E+01 -8.15029895E-01  8.06694866E+00
  27   27   27     Cs   55  --   2.89026672E+02  5.17053539E+01  4.03707396E-01  8.08431604E+00
  28   28   28     Cs   55  --   2.72176971E+02  5.25591266E+01  2.40724688E+00  8.08471571E+00
  29   29   29     Cs   55  --   2.26872823E+02  5.22795818E+01  1.43283844E+00  8.06523895E+00
  30   30   30     Cs   55  --   2.30170651E+02  5.21984172E+01  2.40365431E-01  8.06622125E+00
  31   31   31     Cs   55  --   2.65887820E+02  5.23083577E+01  2.53325004E+00  8.09374791E+00
  32   32   32     Cs   55  --   2.79239382E+02  5.23517242E+01 -8.84670618E-01  8.07972268E+00
  33   33   33     Po   84  --   2.59875974E+02  7.61722110E+01  4.18909468E-02  1.72422666E+01
  34   34   34     Po   84  --   3.98359903E+02  8.83908489E+01  2.04039062E-01  1.84324916E+01
  35   35   35     Po   84  --   1.13089578E+02  7.51220062E+01  1.69917245E+00  1.53960326E+01
  36   36   36     Po   84  --   4.07442675E+02  7.88986559E+01 -1.70875945E+00  1.84190986E+01
  37   37   37     Po   84  --   2.59110508E+02  8.59779354E+01 -3.08262918E-01  1.72956691E+01
  38   38   38     Po   84  --   1.07491051E+02  7.54845038E+01  1.90197104E-01  1.53438664E+01
  39   39   39     Po   84  --   1.19052883E+02  8.69034571E+01 -9.03264487E+00  1.55069568E+01
  40   40   40     Po   84  --   1.22114836E+02  7.56332324E+01 -1.02831411E+00  1.54836712E+01
------------------------------------------------------------------------------------------------
  Sum                            6.65640351E+03  1.29536307E+03  8.71880346E-12  3.84000001E+02
```

critic2 took 15.1 s, reading the grids included, with 16 threads (AMD EPYC).

The basins hold 384.000 of the cell's 384 valence electrons, and fill 986.38 of its 986.38 Å³. An atom's charge is the valence count that the calculation gives it, less the electrons N in its basin. Its radius is that of a sphere of the basin's volume.

| Site | Atoms | Fractional position | Valence | N | Charge (e) | Volume (Å³) | Radius (Å) |
| --- | --- | --- | --- | --- | --- | --- | --- |
| Cs1 | 1 | 0.249 0.740 0.739 | 9 | 8.064 | +0.936 | 34.85 | 2.03 |
| Cs2 | 1 | 0.762 0.764 0.736 | 9 | 8.067 | +0.933 | 33.84 | 2.01 |
| Cs3 | 1 | 0.065 0.546 0.453 | 9 | 8.084 | +0.916 | 42.83 | 2.17 |
| Cs4 | 1 | 0.942 0.957 0.029 | 9 | 8.085 | +0.915 | 40.33 | 2.13 |
| Cs5 | 1 | 0.745 0.234 0.751 | 9 | 8.065 | +0.935 | 33.62 | 2.00 |
| Cs6 | 1 | 0.282 0.257 0.719 | 9 | 8.066 | +0.934 | 34.11 | 2.01 |
| Cs7 | 1 | 0.563 0.046 0.448 | 9 | 8.094 | +0.906 | 39.40 | 2.11 |
| Cs8 | 1 | 0.463 0.429 0.035 | 9 | 8.080 | +0.920 | 41.38 | 2.15 |
| Po1 | 1 | 0.795 0.352 0.231 | 18 | 17.242 | +0.758 | 38.51 | 2.09 |
| Po2 | 1 | 0.089 0.222 0.233 | 18 | 18.433 | -0.433 | 59.03 | 2.42 |
| Po3 | 1 | 0.964 0.440 0.942 | 18 | 15.396 | +2.604 | 16.76 | 1.59 |
| Po4 | 1 | 0.291 0.900 0.242 | 18 | 18.419 | -0.419 | 60.38 | 2.43 |
| Po5 | 1 | 0.576 0.741 0.235 | 18 | 17.296 | +0.704 | 38.40 | 2.09 |
| Po6 | 1 | 0.572 0.540 0.520 | 18 | 15.344 | +2.656 | 15.93 | 1.56 |
| Po7 | 1 | 0.451 0.944 0.957 | 18 | 15.507 | +2.493 | 17.64 | 1.61 |
| Po8 | 1 | 0.052 0.042 0.519 | 18 | 15.484 | +2.516 | 18.10 | 1.63 |
| F1 | 1 | 0.034 0.248 0.568 | 7 | 7.757 | -0.757 | 16.98 | 1.59 |
| F2 | 1 | 0.758 0.483 0.891 | 7 | 7.754 | -0.754 | 15.89 | 1.56 |
| F3 | 1 | 0.037 0.815 0.542 | 7 | 7.776 | -0.776 | 18.56 | 1.64 |
| F4 | 1 | 0.192 0.451 0.922 | 7 | 7.770 | -0.770 | 18.42 | 1.64 |
| F5 | 1 | 0.343 0.548 0.533 | 7 | 7.769 | -0.769 | 17.82 | 1.62 |
| F6 | 1 | 0.962 0.666 0.936 | 7 | 7.766 | -0.766 | 20.49 | 1.70 |
| F7 | 1 | 0.763 0.532 0.592 | 7 | 7.751 | -0.751 | 16.00 | 1.56 |
| F8 | 1 | 0.000 0.244 0.872 | 7 | 7.757 | -0.757 | 15.50 | 1.55 |
| F9 | 1 | 0.506 0.512 0.270 | 7 | 7.798 | -0.798 | 20.83 | 1.71 |
| F10 | 1 | 0.794 0.489 0.368 | 7 | 7.783 | -0.783 | 17.71 | 1.62 |
| F11 | 1 | 0.501 0.486 0.704 | 7 | 7.726 | -0.726 | 16.07 | 1.57 |
| F12 | 1 | 0.018 0.512 0.757 | 7 | 7.721 | -0.721 | 15.82 | 1.56 |
| F13 | 1 | 0.545 0.747 0.570 | 7 | 7.772 | -0.772 | 17.14 | 1.60 |
| F14 | 1 | 0.246 0.967 0.907 | 7 | 7.756 | -0.756 | 17.34 | 1.61 |
| F15 | 1 | 0.570 0.312 0.541 | 7 | 7.765 | -0.765 | 17.03 | 1.60 |
| F16 | 1 | 0.682 0.956 0.930 | 7 | 7.776 | -0.776 | 16.83 | 1.59 |
| F17 | 1 | 0.826 0.055 0.544 | 7 | 7.758 | -0.758 | 17.65 | 1.62 |
| F18 | 1 | 0.445 0.171 0.933 | 7 | 7.762 | -0.762 | 17.83 | 1.62 |
| F19 | 1 | 0.263 0.031 0.559 | 7 | 7.771 | -0.771 | 17.57 | 1.61 |
| F20 | 1 | 0.458 0.731 0.918 | 7 | 7.772 | -0.772 | 18.49 | 1.64 |
| F21 | 1 | 0.787 0.251 0.069 | 7 | 7.777 | -0.777 | 17.24 | 1.60 |
| F22 | 1 | 0.689 0.933 0.228 | 7 | 7.777 | -0.777 | 21.65 | 1.73 |
| F23 | 1 | 0.004 0.990 0.708 | 7 | 7.726 | -0.726 | 16.24 | 1.57 |
| F24 | 1 | 0.503 0.992 0.768 | 7 | 7.735 | -0.735 | 16.18 | 1.57 |

For an error bar the charges were found again in r²SCAN with lighter settings: 500 eV, a 2×2×1 mesh, a grid of 120×120×144 points and no rVV10.

```
* Integrated atomic properties
# Integrable properties 1 to 4
# Id   cp   ncp   Name  Z   mult     Volume            Pop             Lap          electrons
  1    1    1      F    9   --   1.14430727E+02  9.81748252E+00 -9.00319097E+00  7.75719067E+00
  2    2    2      F    9   --   1.07278769E+02  9.84501880E+00 -8.35901324E-01  7.75381201E+00
  3    3    3      F    9   --   1.25068725E+02  9.72735784E+00  5.84760474E+00  7.77581541E+00
  4    4    4      F    9   --   1.24325815E+02  9.96111456E+00  5.13970846E-01  7.77058881E+00
  5    5    5      F    9   --   1.20157489E+02  9.78122258E+00  1.38589323E+00  7.76889152E+00
  6    6    6      F    9   --   1.37524486E+02  9.72409518E+00  5.07585877E+00  7.76612826E+00
  7    7    7      F    9   --   1.07753354E+02  9.71269136E+00  4.06228416E-01  7.75096915E+00
  8    8    8      F    9   --   1.04492331E+02  9.73697332E+00 -4.00974608E-01  7.75744122E+00
  9    9    9      F    9   --   1.40263406E+02  9.72313980E+00  5.73237212E+00  7.79803046E+00
  10   10   10     F    9   --   1.18623983E+02  9.78666813E+00  3.46977697E-01  7.78260539E+00
  11   11   11     F    9   --   1.08363053E+02  9.63707910E+00  1.47256010E+00  7.72477139E+00
  12   12   12     F    9   --   1.06850904E+02  9.70216137E+00  3.74742735E-01  7.72033311E+00
  13   13   13     F    9   --   1.15705366E+02  9.71869214E+00 -3.69941832E-01  7.77275806E+00
  14   14   14     F    9   --   1.17071206E+02  9.68640968E+00 -7.61655810E+00  7.75621817E+00
  15   15   15     F    9   --   1.14807683E+02  9.67270658E+00  1.03648712E+00  7.76522909E+00
  16   16   16     F    9   --   1.13453636E+02  9.79424021E+00 -3.62609926E-01  7.77643073E+00
  17   17   17     F    9   --   1.19137507E+02  9.70980688E+00 -1.68471250E-01  7.75731096E+00
  18   18   18     F    9   --   1.20113950E+02  9.62464060E+00  3.59825932E+00  7.76222065E+00
  19   19   19     F    9   --   1.18517135E+02  9.67515073E+00 -1.13979066E+01  7.77121143E+00
  20   20   20     F    9   --   1.24641149E+02  9.80991028E+00 -2.16314090E+00  7.77177767E+00
  21   21   21     F    9   --   1.16217901E+02  9.79512837E+00 -1.28963671E+00  7.77717467E+00
  22   22   22     F    9   --   1.46408060E+02  9.86735503E+00 -1.87326311E-01  7.77858559E+00
  23   23   23     F    9   --   1.09645873E+02  9.72031310E+00  5.28479760E+00  7.72546316E+00
  24   24   24     F    9   --   1.09201185E+02  9.67266707E+00  1.18787237E+00  7.73468149E+00
  25   25   25     Cs   55  --   2.35861289E+02  5.28470846E+01 -1.20144293E+00  8.06576363E+00
  26   26   26     Cs   55  --   2.29096304E+02  5.18154859E+01  8.56644987E-01  8.06905643E+00
  27   27   27     Cs   55  --   2.89264188E+02  5.18517047E+01 -1.85348224E+00  8.08408940E+00
  28   28   28     Cs   55  --   2.71833553E+02  6.61009880E+01  2.33024617E+00  8.08413270E+00
  29   29   29     Cs   55  --   2.27378483E+02  5.24672128E+01  6.70910529E-01  8.06699958E+00
  30   30   30     Cs   55  --   2.30935071E+02  5.17962855E+01 -2.21823307E-02  8.06836466E+00
  31   31   31     Cs   55  --   2.65908052E+02  4.97348652E+01  1.13479601E+00  8.09358308E+00
  32   32   32     Cs   55  --   2.79156819E+02  5.10318178E+01 -2.59476023E+00  8.07930548E+00
  33   33   33     Po   84  --   2.59124658E+02  7.72819148E+01  7.94223683E-01  1.72422911E+01
  34   34   34     Po   84  --   3.97534840E+02  7.74942365E+01 -1.21591321E+00  1.84324321E+01
  35   35   35     Po   84  --   1.12921165E+02  7.43281157E+01 -3.04947576E+00  1.53948250E+01
  36   36   36     Po   84  --   4.07440305E+02  1.18523593E+02 -2.76147442E-02  1.84201761E+01
  37   37   37     Po   84  --   2.58949033E+02  1.04434759E+02 -3.57375260E+00  1.72935061E+01
  38   38   38     Po   84  --   1.07254192E+02  7.52380084E+01 -2.27566085E+00  1.53418301E+01
  39   39   39     Po   84  --   1.18749174E+02  8.62110985E+01  6.43191777E+00  1.55049378E+01
  40   40   40     Po   84  --   1.21858101E+02  9.29274907E+01  5.35140841E+00  1.54822906E+01
  41    --   --    ??   --  --   1.37579595E+00  4.65183273E-04 -1.80525236E-01  4.61975147E-04
  42    --   --    ??   --  --   1.70879930E+00  3.18573466E-04 -4.33039186E-02  3.13744918E-04
------------------------------------------------------------------------------------------------
  Sum                            6.65640351E+03  1.36798747E+03  1.03498529E-11  3.83999999E+02
```

critic2 took 6.3 s, reading the grids included, with 16 threads (AMD EPYC).

Then they were found with those settings in the hybrid HSE06.

```
       N       E                     dE             d eps       ncg     rms          rms(c)
DAV:   1    -0.219893409228E+03   -0.21989E+03   -0.49192E+00  2280   0.100E+01    0.335E+01
DAV:   2    -0.219965453365E+03   -0.72044E-01   -0.52297E-01  3112   0.363E+00    0.288E+01
DAV:   3    -0.219964354908E+03    0.10985E-02   -0.26994E-02  2524   0.857E-01    0.232E+01
DAV:   4    -0.219961469447E+03    0.28855E-02   -0.19607E-03  1168   0.379E-01    0.176E+01
DAV:   5    -0.219960087058E+03    0.13824E-02   -0.26623E-03  1252   0.305E-01    0.134E+01
DAV:   6    -0.219959617258E+03    0.46980E-03   -0.27185E-03  1180   0.297E-01    0.105E+01
DAV:   7    -0.219959478512E+03    0.13875E-03   -0.14307E-03  1064   0.234E-01    0.803E+00
DAV:   8    -0.219959435549E+03    0.42964E-04   -0.78680E-04   908   0.221E-01    0.612E+00
DAV:   9    -0.219959453305E+03   -0.17757E-04   -0.69492E-04   896   0.185E-01    0.466E+00
DAV:  10    -0.219959493437E+03   -0.40131E-04   -0.54868E-04   896   0.186E-01    0.358E+00
DAV:  11    -0.219959540453E+03   -0.47016E-04   -0.45864E-04   896   0.147E-01    0.274E+00
DAV:  12    -0.219959583374E+03   -0.42921E-04   -0.35028E-04   896   0.149E-01    0.212E+00
DAV:  13    -0.219959619764E+03   -0.36390E-04   -0.27724E-04   896   0.113E-01    0.163E+00
DAV:  14    -0.219959648300E+03   -0.28537E-04   -0.20676E-04   896   0.114E-01
   1 F= -.21995965E+03 E0= -.21995965E+03  d E =-.515962E-91
```

```
* Integrated atomic properties
# Integrable properties 1 to 4
# Id   cp   ncp   Name  Z   mult     Volume            Pop             Lap          electrons
  1    1    1      F    9   --   1.14703860E+02  9.82845379E+00 -8.88808241E+00  7.76799086E+00
  2    2    2      F    9   --   1.07628991E+02  9.85594574E+00 -8.45061655E-01  7.76458615E+00
  3    3    3      F    9   --   1.25571051E+02  9.74042151E+00  6.57128854E+00  7.78871852E+00
  4    4    4      F    9   --   1.24659861E+02  9.97295490E+00  5.20587768E-01  7.78231670E+00
  5    5    5      F    9   --   1.20442130E+02  9.79264087E+00  1.37683491E+00  7.78007129E+00
  6    6    6      F    9   --   1.38020776E+02  9.73541974E+00  4.98235404E+00  7.77742629E+00
  7    7    7      F    9   --   1.08014971E+02  9.72355628E+00  3.35539995E-01  7.76157649E+00
  8    8    8      F    9   --   1.04812085E+02  9.74847176E+00 -5.87214210E-01  7.76870568E+00
  9    9    9      F    9   --   1.41075299E+02  9.74387396E+00  6.26852019E+00  7.81836607E+00
  10   10   10     F    9   --   1.18969098E+02  9.80431181E+00  3.63095623E-01  7.79988821E+00
  11   11   11     F    9   --   1.08658738E+02  9.64519447E+00  1.48747450E+00  7.73267931E+00
  12   12   12     F    9   --   1.07135290E+02  9.71041706E+00  4.47007609E-01  7.72844324E+00
  13   13   13     F    9   --   1.16046522E+02  9.72978335E+00 -3.56935266E-01  7.78362062E+00
  14   14   14     F    9   --   1.17302658E+02  9.69734061E+00 -7.34148379E+00  7.76698103E+00
  15   15   15     F    9   --   1.15143748E+02  9.68450878E+00  1.13461028E+00  7.77677676E+00
  16   16   16     F    9   --   1.13843981E+02  9.80697592E+00  1.42998004E-01  7.78900791E+00
  17   17   17     F    9   --   1.19453447E+02  9.72105822E+00 -3.40178772E-01  7.76838196E+00
  18   18   18     F    9   --   1.20441564E+02  9.63591944E+00  3.91114707E+00  7.77334390E+00
  19   19   19     F    9   --   1.18825086E+02  9.68731709E+00 -1.12931613E+01  7.78318688E+00
  20   20   20     F    9   --   1.24999311E+02  9.82226788E+00 -1.35760154E+00  7.78404949E+00
  21   21   21     F    9   --   1.16805423E+02  9.81334905E+00 -1.01629970E+00  7.79494970E+00
  22   22   22     F    9   --   1.47181222E+02  9.88344409E+00 -2.28298102E-01  7.79446661E+00
  23   23   23     F    9   --   1.09974094E+02  9.72975739E+00  5.12464018E+00  7.73477403E+00
  24   24   24     F    9   --   1.09541659E+02  9.68210243E+00  1.57404518E+00  7.74398761E+00
  25   25   25     Cs   55  --   2.35163740E+02  5.28392020E+01 -1.07542178E+00  8.05766636E+00
  26   26   26     Cs   55  --   2.28387605E+02  5.18073197E+01  8.19657488E-01  8.06069410E+00
  27   27   27     Cs   55  --   2.89334440E+02  5.18472505E+01 -2.16157819E+00  8.07985916E+00
  28   28   28     Cs   55  --   2.71366169E+02  6.60958797E+01  2.60403166E+00  8.07900521E+00
  29   29   29     Cs   55  --   2.26761168E+02  5.24594049E+01  5.68295417E-01  8.05888062E+00
  30   30   30     Cs   55  --   2.30257884E+02  5.17882104E+01 -5.72157069E-02  8.06004253E+00
  31   31   31     Cs   55  --   2.65535516E+02  4.97294603E+01  1.35345233E+00  8.08828983E+00
  32   32   32     Cs   55  --   2.78820303E+02  5.10263881E+01 -2.82831703E+00  8.07417734E+00
  33   33   33     Po   84  --   2.58681544E+02  7.72678588E+01  9.00148395E-01  1.72289373E+01
  34   34   34     Po   84  --   3.98889350E+02  7.75044352E+01 -1.42039871E+00  1.84431596E+01
  35   35   35     Po   84  --   1.11197981E+02  7.42715725E+01 -2.84453495E+00  1.53386705E+01
  36   36   36     Po   84  --   4.08251983E+02  1.18527429E+02 -4.33521123E-01  1.84253902E+01
  37   37   37     Po   84  --   2.58745119E+02  1.04421866E+02 -3.99681389E+00  1.72814568E+01
  38   38   38     Po   84  --   1.05725136E+02  7.51817279E+01 -2.65578132E+00  1.52859299E+01
  39   39   39     Po   84  --   1.16941933E+02  8.61531051E+01  4.63044915E+00  1.54474593E+01
  40   40   40     Po   84  --   1.19890043E+02  9.28697444E+01  4.84696874E+00  1.54253186E+01
  41    --   --    ??   --  --   1.42089478E+00  4.45698540E-04 -1.59610182E-01  4.53732126E-04
  42    --   --    ??   --  --   1.78184247E+00  3.03312778E-04 -7.56373837E-02  3.12309865E-04
------------------------------------------------------------------------------------------------
  Sum                            6.65640351E+03  1.36798709E+03 -3.06594333E-11  3.83999999E+02
```

The error bar is the root of the sum of the squares of the two changes in each element's mean. It covers the settings and the choice between these two functionals, and not the choice of how to divide space.

| Element | First run (e) | Lighter settings (e) | HSE06 (e) | ± |
| --- | --- | --- | --- | --- |
| Cs | +0.924 | +0.924 | +0.930 | 0.007 |
| Po | +1.360 | +1.361 | +1.390 | 0.029 |
| F | -0.761 | -0.761 | -0.774 | 0.012 |

Hirshfeld's rule divides space otherwise. It shares the density at each point among the atoms in proportion to their free, neutral densities, and usually gives smaller charges. Here it was applied to the smooth valence density of the first run.

```
* Integrated atomic properties
# Integrable properties 1 to 4
# Id   cp   ncp   Name  Z   mult     Volume            Pop             Lap          electrons
  1    1    1      F    9   --   7.36198951E+01  9.25991351E+00 -2.04336937E+00  7.25905174E+00
  2    2    2      F    9   --   7.14987055E+01  9.21526704E+00 -2.04153965E+00  7.25995209E+00
  3    3    3      F    9   --   7.57472632E+01  9.23756497E+00 -2.01267234E+00  7.28128351E+00
  4    4    4      F    9   --   7.70617686E+01  9.27719115E+00 -1.99589411E+00  7.27713731E+00
  5    5    5      F    9   --   7.62289299E+01  9.29423032E+00 -2.00275107E+00  7.27824469E+00
  6    6    6      F    9   --   8.11412977E+01  9.23902697E+00 -1.96173078E+00  7.27788832E+00
  7    7    7      F    9   --   7.11294094E+01  9.23073577E+00 -2.02124443E+00  7.26226949E+00
  8    8    8      F    9   --   7.06084672E+01  9.46364460E+00 -2.04514508E+00  7.26661878E+00
  9    9    9      F    9   --   8.22078986E+01  9.29479565E+00 -1.87068255E+00  7.32639066E+00
  10   10   10     F    9   --   7.20210066E+01  9.21191231E+00 -2.10475803E+00  7.27157311E+00
  11   11   11     F    9   --   7.26059185E+01  9.34318858E+00 -2.07270388E+00  7.22288821E+00
  12   12   12     F    9   --   7.21863029E+01  9.17867275E+00 -2.06542287E+00  7.21769501E+00
  13   13   13     F    9   --   7.32328764E+01  9.20140592E+00 -2.04313312E+00  7.27431457E+00
  14   14   14     F    9   --   7.47559005E+01  9.20921242E+00 -2.02759960E+00  7.25937549E+00
  15   15   15     F    9   --   7.37083882E+01  9.29762084E+00 -2.02923219E+00  7.27189677E+00
  16   16   16     F    9   --   7.30112541E+01  9.23633346E+00 -2.03730193E+00  7.28063748E+00
  17   17   17     F    9   --   7.45836629E+01  9.45709430E+00 -2.06382625E+00  7.25646532E+00
  18   18   18     F    9   --   7.57283759E+01  9.28234006E+00 -2.02970597E+00  7.26614707E+00
  19   19   19     F    9   --   7.39368799E+01  9.22804608E+00 -2.05662051E+00  7.26929664E+00
  20   20   20     F    9   --   7.65409584E+01  9.29500533E+00 -2.00978743E+00  7.27839386E+00
  21   21   21     F    9   --   7.42609402E+01  9.25151229E+00 -2.04589314E+00  7.27346110E+00
  22   22   22     F    9   --   8.38743542E+01  9.29261511E+00 -1.87195128E+00  7.31289793E+00
  23   23   23     F    9   --   7.33135020E+01  9.15481297E+00 -2.04918016E+00  7.22589871E+00
  24   24   24     F    9   --   7.27832575E+01  9.22408657E+00 -2.06662037E+00  7.23250034E+00
  25   25   25     Cs   55  --   3.23238702E+02  5.32139446E+01  2.84383492E+00  8.68781000E+00
  26   26   26     Cs   55  --   3.13832017E+02  5.32244517E+01  2.93174548E+00  8.70174446E+00
  27   27   27     Cs   55  --   4.15591463E+02  5.23152008E+01  2.37881792E+00  8.69118772E+00
  28   28   28     Cs   55  --   3.94280382E+02  5.31904727E+01  2.47736848E+00  8.71275690E+00
  29   29   29     Cs   55  --   3.01992068E+02  5.29125092E+01  2.94510572E+00  8.69507854E+00
  30   30   30     Cs   55  --   3.13723097E+02  5.28322420E+01  2.90987151E+00  8.69714212E+00
  31   31   31     Cs   55  --   3.77893325E+02  5.29316063E+01  2.44877752E+00  8.71368091E+00
  32   32   32     Cs   55  --   4.01329239E+02  5.29635346E+01  2.38484492E+00  8.68827638E+00
  33   33   33     Po   84  --   2.70667040E+02  7.65956207E+01  1.98310709E+00  1.76704764E+01
  34   34   34     Po   84  --   3.15235970E+02  8.80429162E+01 -3.90342081E-01  1.80867647E+01
  35   35   35     Po   84  --   2.08398537E+02  7.68278713E+01  6.19577924E+00  1.71160809E+01
  36   36   36     Po   84  --   3.16769861E+02  7.85627737E+01 -3.85447661E-01  1.80853989E+01
  37   37   37     Po   84  --   2.72657531E+02  8.63647617E+01  1.90032724E+00  1.76872411E+01
  38   38   38     Po   84  --   2.02070968E+02  7.72225163E+01  6.46236636E+00  1.70961129E+01
  39   39   39     Po   84  --   2.14470533E+02  8.85241791E+01  5.70359003E+00  1.71412631E+01
  40   40   40     Po   84  --   2.18465567E+02  7.72622382E+01  5.77901942E+00  1.71267081E+01
------------------------------------------------------------------------------------------------
  Sum                            6.65640351E+03  1.29536307E+03 -2.43319143E-10  3.84000001E+02
```

critic2 took 31.2 s, reading the grids included, with 16 threads (AMD EPYC).

| Element | Valence | Mean N | Hirshfeld charge (e) | Bader charge (e) |
| --- | --- | --- | --- | --- |
| Cs | 9 | 8.698 | +0.302 | +0.924 |
| Po | 18 | 17.501 | +0.499 | +1.360 |
| F | 7 | 7.267 | -0.267 | -0.761 |

The nominal charges are oxidation states that were assumed with the composition, and not calculated, so they need not be this structure's. Against them the mean Bader charges are Cs +0.92 for +1 (92%), Po +1.36 for +2 (68%) and F -0.76 for -1 (76%).

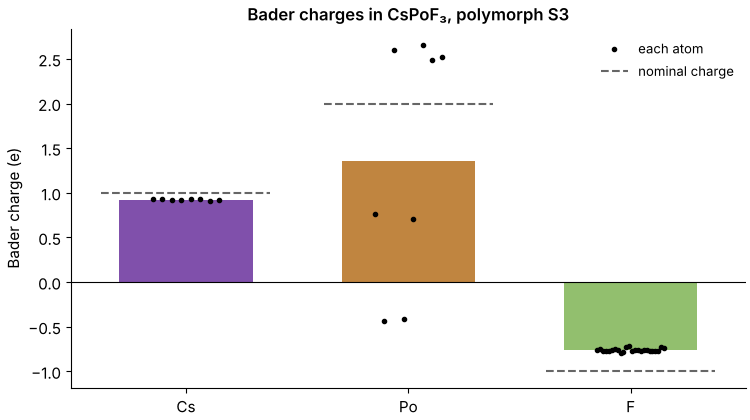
The Bader charge of each atom (dots) and each element's mean (bars), with the assumed nominal charges (dashed).

Neighbours are pairs with no third atom in the sphere that they span, and within 1.2 times either atom's nearest distance, with each distance scaled by the two covalent radii. A contact with under a fifth of the density of the densest one between the same elements is left out, as is one whose line dips twice. Along each pair's straight line the density of all electrons was interpolated, and its least value found. That lies close to the bond critical point of an unbent bond. It is low where closed shells touch, and higher where electrons are shared. Its place divides the distance into two radii.

| Pair | Distance (Å) | In the cell | Least density (e/Å³) | First radius (Å) | Second radius (Å) |
| --- | --- | --- | --- | --- | --- |
| Po3–F12 | 2.068 | 1 | 0.749 | 1.10 | 0.97 |
| Po6–F11 | 2.070 | 1 | 0.745 | 1.10 | 0.97 |
| Po8–F23 | 2.090 | 1 | 0.719 | 1.11 | 0.98 |
| Po8–F17 | 2.095 | 1 | 0.699 | 1.11 | 0.98 |
| Po7–F24 | 2.099 | 1 | 0.704 | 1.11 | 0.99 |
| Po7–F14 | 2.105 | 1 | 0.685 | 1.12 | 0.99 |
| Po8–F1 | 2.110 | 1 | 0.678 | 1.12 | 0.99 |
| Po6–F7 | 2.112 | 1 | 0.675 | 1.12 | 0.99 |
| Po3–F2 | 2.113 | 1 | 0.673 | 1.12 | 0.99 |
| Po8–F19 | 2.118 | 1 | 0.664 | 1.12 | 1.00 |
| Po7–F18 | 2.120 | 1 | 0.661 | 1.12 | 1.00 |
| Po3–F4 | 2.129 | 1 | 0.649 | 1.13 | 1.00 |
| Po6–F13 | 2.129 | 1 | 0.645 | 1.13 | 1.00 |
| Po3–F6 | 2.130 | 1 | 0.648 | 1.13 | 1.00 |
| Po6–F5 | 2.131 | 1 | 0.644 | 1.13 | 1.00 |
| Po6–F15 | 2.131 | 1 | 0.646 | 1.13 | 1.00 |
| Po3–F8 | 2.134 | 1 | 0.644 | 1.13 | 1.00 |
| Po7–F20 | 2.145 | 1 | 0.627 | 1.14 | 1.01 |
| Po8–F3 | 2.145 | 1 | 0.628 | 1.14 | 1.01 |
| Po7–F16 | 2.147 | 1 | 0.624 | 1.14 | 1.01 |
| Po5–F22 | 2.173 | 1 | 0.568 | 1.15 | 1.02 |
| Po1–F10 | 2.219 | 1 | 0.504 | 1.18 | 1.04 |
| Po1–F21 | 2.248 | 1 | 0.479 | 1.19 | 1.06 |
| Po5–F9 | 2.273 | 1 | 0.455 | 1.20 | 1.07 |
| Po1–Po2 | 2.941 | 1 | 0.378 | 1.50 | 1.44 |
| Po4–Po5 | 2.967 | 1 | 0.361 | 1.45 | 1.51 |
| Po4–Po7 | 3.292 | 1 | 0.221 | 1.71 | 1.58 |
| Po2–Po8 | 3.369 | 1 | 0.199 | 1.75 | 1.62 |
| Po1–Po3 | 3.373 | 1 | 0.165 | 1.72 | 1.65 |
| Po5–Po6 | 3.449 | 1 | 0.162 | 1.79 | 1.66 |
| Po2–Po4 | 3.459 | 1 | 0.141 | 1.73 | 1.73 |
| Cs7–F19 | 2.876 | 1 | 0.124 | 1.61 | 1.27 |
| Cs4–F16 | 2.883 | 1 | 0.121 | 1.61 | 1.27 |
| Cs3–F3 | 2.894 | 1 | 0.118 | 1.62 | 1.27 |
| Cs6–F8 | 2.897 | 1 | 0.122 | 1.62 | 1.27 |
| Cs3–F1 | 2.909 | 1 | 0.115 | 1.63 | 1.28 |
| Cs7–F17 | 2.910 | 1 | 0.113 | 1.63 | 1.28 |
| Cs7–F22 | 2.916 | 1 | 0.119 | 1.63 | 1.28 |
| Cs2–F2 | 2.922 | 1 | 0.115 | 1.64 | 1.29 |
| Cs7–F13 | 2.927 | 1 | 0.112 | 1.64 | 1.29 |
| Cs8–F20 | 2.928 | 1 | 0.110 | 1.64 | 1.29 |
| Cs7–F15 | 2.932 | 1 | 0.109 | 1.64 | 1.29 |
| Cs8–F18 | 2.935 | 1 | 0.108 | 1.64 | 1.29 |
| Cs3–F5 | 2.936 | 1 | 0.108 | 1.64 | 1.29 |
| Cs4–F14 | 2.947 | 1 | 0.106 | 1.65 | 1.30 |
| Cs4–F22 | 2.969 | 1 | 0.105 | 1.66 | 1.31 |
| Cs2–F7 | 2.974 | 1 | 0.103 | 1.67 | 1.31 |
| Cs8–F2 | 2.988 | 1 | 0.097 | 1.67 | 1.31 |
| Cs3–F7 | 2.994 | 1 | 0.096 | 1.68 | 1.32 |
| Cs5–F8 | 3.000 | 1 | 0.099 | 1.68 | 1.32 |
| Cs4–F8 | 3.002 | 1 | 0.095 | 1.68 | 1.32 |
| Cs3–F10 | 3.017 | 1 | 0.093 | 1.69 | 1.33 |
| Cs8–F9 | 3.023 | 1 | 0.096 | 1.69 | 1.33 |
| Cs8–F4 | 3.055 | 1 | 0.083 | 1.71 | 1.34 |
| Cs5–F16 | 3.059 | 1 | 0.088 | 1.71 | 1.35 |
| Cs5–F7 | 3.068 | 1 | 0.086 | 1.72 | 1.35 |
| Cs2–F13 | 3.071 | 1 | 0.084 | 1.72 | 1.35 |
| Cs6–F18 | 3.074 | 1 | 0.084 | 1.72 | 1.35 |
| Cs2–F16 | 3.075 | 1 | 0.086 | 1.72 | 1.35 |
| Cs1–F13 | 3.082 | 1 | 0.083 | 1.73 | 1.36 |
| Cs1–F20 | 3.084 | 1 | 0.082 | 1.73 | 1.36 |
| Cs2–F3 | 3.088 | 1 | 0.083 | 1.73 | 1.36 |
| Cs6–F11 | 3.095 | 1 | 0.081 | 1.73 | 1.36 |
| Cs6–F19 | 3.097 | 1 | 0.080 | 1.73 | 1.36 |
| Cs6–F15 | 3.102 | 1 | 0.082 | 1.74 | 1.36 |
| Cs5–F1 | 3.104 | 1 | 0.078 | 1.74 | 1.37 |
| Cs5–F15 | 3.105 | 1 | 0.080 | 1.74 | 1.37 |
| Cs5–F2 | 3.106 | 1 | 0.079 | 1.74 | 1.37 |
| Cs5–F17 | 3.108 | 1 | 0.078 | 1.74 | 1.37 |
| Cs4–F21 | 3.113 | 1 | 0.075 | 1.74 | 1.37 |
| Cs4–F6 | 3.118 | 1 | 0.073 | 1.75 | 1.37 |
| Cs1–F19 | 3.126 | 1 | 0.076 | 1.75 | 1.38 |
| Cs1–F14 | 3.142 | 1 | 0.073 | 1.76 | 1.38 |
| Cs2–F24 | 3.143 | 1 | 0.074 | 1.76 | 1.38 |
| Cs1–F4 | 3.148 | 1 | 0.072 | 1.76 | 1.39 |
| Cs1–F12 | 3.152 | 1 | 0.071 | 1.77 | 1.39 |
| Cs6–F14 | 3.159 | 1 | 0.070 | 1.77 | 1.39 |
| Cs6–F24 | 3.164 | 1 | 0.070 | 1.77 | 1.39 |
| Cs6–F4 | 3.168 | 1 | 0.070 | 1.77 | 1.39 |
| Cs6–F1 | 3.168 | 1 | 0.069 | 1.77 | 1.39 |
| Cs6–F5 | 3.185 | 1 | 0.069 | 1.78 | 1.40 |
| Cs1–F5 | 3.187 | 1 | 0.067 | 1.78 | 1.40 |
| Cs2–F6 | 3.192 | 1 | 0.067 | 1.79 | 1.40 |
| Cs1–F23 | 3.197 | 1 | 0.066 | 1.79 | 1.41 |
| Cs2–F23 | 3.197 | 1 | 0.066 | 1.79 | 1.41 |
| Cs2–F17 | 3.216 | 1 | 0.064 | 1.80 | 1.42 |
| Cs5–F18 | 3.216 | 1 | 0.064 | 1.80 | 1.42 |
| Cs1–F3 | 3.217 | 1 | 0.064 | 1.80 | 1.42 |
| Cs1–F6 | 3.218 | 1 | 0.063 | 1.80 | 1.42 |
| Cs2–F20 | 3.218 | 1 | 0.064 | 1.80 | 1.42 |
| Cs5–F11 | 3.224 | 1 | 0.063 | 1.81 | 1.42 |
| Cs5–F23 | 3.253 | 1 | 0.058 | 1.82 | 1.43 |
| Cs1–F11 | 3.262 | 1 | 0.057 | 1.83 | 1.44 |
| Cs2–F12 | 3.267 | 1 | 0.056 | 1.83 | 1.44 |
| Cs5–F24 | 3.333 | 1 | 0.050 | 1.87 | 1.47 |
| Cs6–F12 | 3.351 | 1 | 0.048 | 1.88 | 1.47 |
| Cs3–F12 | 3.376 | 1 | 0.040 | 1.89 | 1.49 |
| Cs8–F21 | 3.414 | 1 | 0.044 | 1.88 | 1.54 |
| Cs7–F24 | 3.537 | 1 | 0.029 | 1.98 | 1.56 |
| Cs4–F23 | 3.553 | 1 | 0.028 | 1.99 | 1.56 |
| Cs1–F24 | 3.627 | 1 | 0.028 | 1.99 | 1.63 |
| Cs7–Po1 | 3.969 | 1 | 0.058 | 1.87 | 2.10 |
| Cs4–Po2 | 4.197 | 1 | 0.039 | 1.97 | 2.22 |
| Cs3–Po4 | 4.237 | 1 | 0.035 | 1.99 | 2.25 |
| Cs7–Po4 | 4.243 | 1 | 0.036 | 1.99 | 2.25 |
| Cs8–Po2 | 4.244 | 1 | 0.033 | 2.04 | 2.21 |
| Cs3–Po2 | 4.287 | 1 | 0.034 | 2.01 | 2.27 |
| Cs4–Po4 | 4.390 | 1 | 0.026 | 2.11 | 2.28 |

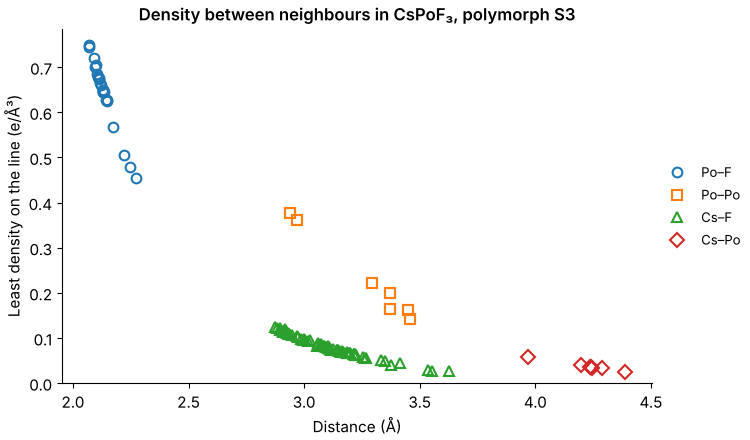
The least electron density on the straight line between each pair of neighbours, against their distance.

This is the density in e/Å³ along the densest contact of each pair of elements, against the share of the way from the first atom to the second.

| Share | Po–F, 2.07 Å | Po–Po, 2.94 Å | Cs–F, 2.88 Å | Cs–Po, 3.97 Å |
| --- | --- | --- | --- | --- |
| 0.15 | 62.5 | 21.2 | 20.7 | 4.76 |
| 0.20 | 25.1 | 7.93 | 5.61 | 1.64 |
| 0.25 | 13.1 | 2.87 | 2.21 | 0.843 |
| 0.30 | 6.35 | 1.26 | 1.27 | 0.414 |
| 0.35 | 3.09 | 0.715 | 0.785 | 0.195 |
| 0.40 | 1.64 | 0.5 | 0.467 | 0.0961 |
| 0.45 | 1.02 | 0.407 | 0.273 | 0.061 |
| 0.50 | 0.783 | 0.378 | 0.167 | 0.0613 |
| 0.55 | 0.762 | 0.397 | 0.126 | 0.0882 |
| 0.60 | 0.911 | 0.482 | 0.142 | 0.147 |
| 0.65 | 1.28 | 0.69 | 0.232 | 0.258 |
| 0.70 | 1.99 | 1.23 | 0.458 | 0.461 |
| 0.75 | 3.24 | 2.86 | 1 | 0.875 |
| 0.80 | 5.37 | 7.92 | 2.27 | 2.1 |
| 0.85 | 8.51 | 21.1 | 5.04 | 7.5 |

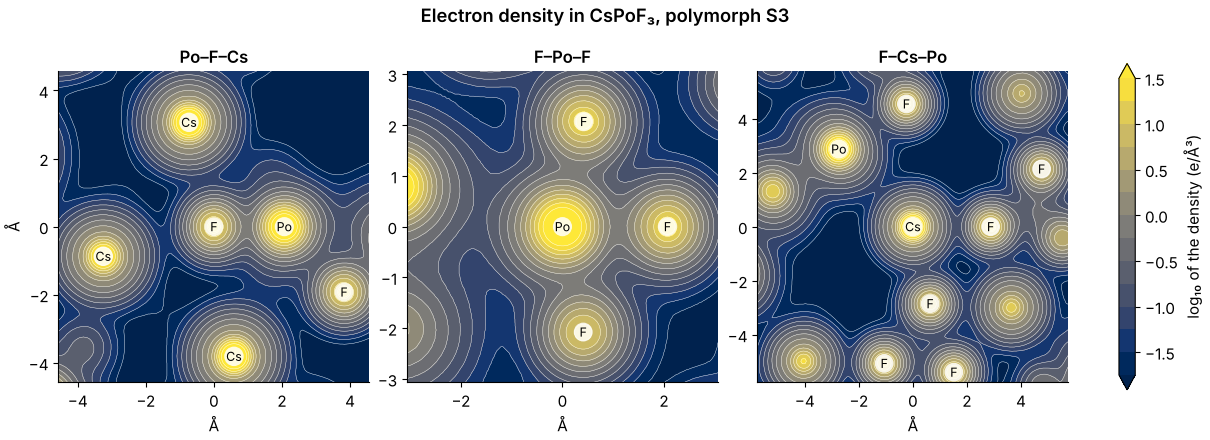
The density of all electrons in planes through Po–F–Cs, F–Po–F and F–Cs–Po, with contours a quarter of a decade apart. Atoms within 0.35 Å of a plane are labelled.

The electron localisation function, ELF, is near 1 where electrons pair, 0.5 in a uniform gas, and near 0 between closed shells. It was found from the smooth valence orbitals on a grid of 60×60×70 points, so it is only qualitative near a nucleus, and means nothing inside the cores. These are its values along the same lines.

| Share | Po–F | Po–Po | Cs–F | Cs–Po |
| --- | --- | --- | --- | --- |
| 0.25 | 0.22 | 0.33 | 0.88 | 0.90 |
| 0.30 | 0.20 | 0.47 | 0.90 | 0.84 |
| 0.35 | 0.28 | 0.48 | 0.88 | 0.64 |
| 0.40 | 0.35 | 0.48 | 0.81 | 0.20 |
| 0.45 | 0.34 | 0.55 | 0.56 | 0.05 |
| 0.50 | 0.29 | 0.58 | 0.18 | 0.09 |
| 0.55 | 0.33 | 0.51 | 0.04 | 0.47 |
| 0.60 | 0.49 | 0.42 | 0.06 | 0.81 |
| 0.65 | 0.67 | 0.42 | 0.27 | 0.84 |
| 0.70 | 0.77 | 0.43 | 0.60 | 0.74 |
| 0.75 | 0.79 | 0.30 | 0.79 | 0.69 |

| Pair | Mean ELF where the density is least |
| --- | --- |
| Po–F | 0.24 |
| Po–Po | 0.38 |
| Cs–F | 0.03 |
| Cs–Po | 0.03 |

Its maxima above 0.6 that lie over 0.45 Å from every nucleus mark bonding pairs, lone pairs, or the closed outer shell of an anion or a cation. One this close to a heavy atom can lie inside its core. In a void with almost no density the function is unreliable. Those over 0.5 Å beyond the nearest atom's covalent radius aren't listed. This is the highest beside each site.

| Nearest site | ELF | Fractional position | Distance (Å) | Next nearest | Its distance (Å) |
| --- | --- | --- | --- | --- | --- |
| Cs8 | 0.92 | 0.467 0.433 0.957 | 0.88 | F18 | 2.59 |
| Cs7 | 0.91 | 0.533 0.050 0.529 | 0.92 | F19 | 2.52 |
| Cs4 | 0.91 | 0.867 0.017 0.043 | 0.88 | F21 | 2.34 |
| Cs6 | 0.91 | 0.233 0.183 0.757 | 0.87 | F14 | 2.43 |
| Cs2 | 0.91 | 0.683 0.717 0.771 | 0.89 | F20 | 2.46 |
| Cs3 | 0.91 | 0.000 0.483 0.457 | 0.88 | F10 | 2.35 |
| Cs5 | 0.91 | 0.800 0.300 0.700 | 0.90 | F7 | 2.35 |
| Cs1 | 0.91 | 0.300 0.817 0.729 | 0.89 | F19 | 2.59 |
| Po1 | 0.86 | 0.833 0.483 0.143 | 1.48 | Po3 | 2.48 |
| Po5 | 0.86 | 0.617 0.733 0.100 | 1.53 | F16 | 2.62 |
| F11 | 0.86 | 0.533 0.517 0.729 | 0.57 | Po6 | 2.31 |
| F12 | 0.85 | 0.967 0.533 0.743 | 0.55 | Po3 | 2.27 |
| F23 | 0.85 | 0.017 0.033 0.729 | 0.54 | Po8 | 2.33 |
| F24 | 0.85 | 0.450 0.983 0.757 | 0.55 | Po7 | 2.25 |
| F7 | 0.85 | 0.750 0.533 0.643 | 0.57 | Po6 | 2.37 |
| F22 | 0.85 | 0.683 0.967 0.186 | 0.54 | Po5 | 2.38 |
| F21 | 0.85 | 0.817 0.200 0.071 | 0.54 | Po1 | 2.49 |
| F10 | 0.85 | 0.833 0.467 0.400 | 0.57 | F7 | 2.35 |
| F2 | 0.85 | 0.767 0.533 0.857 | 0.56 | Po3 | 2.29 |
| F8 | 0.85 | 0.033 0.250 0.829 | 0.54 | Po3 | 2.39 |
| F1 | 0.85 | 0.017 0.283 0.529 | 0.55 | Po8 | 2.30 |
| F14 | 0.85 | 0.250 0.983 0.857 | 0.56 | Po7 | 2.36 |
| F5 | 0.85 | 0.333 0.567 0.486 | 0.56 | Po6 | 2.34 |
| F17 | 0.85 | 0.817 0.083 0.500 | 0.54 | Po8 | 2.26 |
| F13 | 0.85 | 0.533 0.783 0.529 | 0.55 | Po6 | 2.33 |
| F18 | 0.85 | 0.400 0.183 0.971 | 0.57 | Po7 | 2.31 |
| F15 | 0.85 | 0.600 0.300 0.500 | 0.53 | Po6 | 2.32 |
| F6 | 0.85 | 0.917 0.683 0.971 | 0.57 | Po3 | 2.39 |
| F3 | 0.85 | 0.067 0.800 0.500 | 0.55 | Po8 | 2.34 |
| F4 | 0.85 | 0.217 0.400 0.943 | 0.55 | Po3 | 2.39 |
| F19 | 0.85 | 0.300 0.033 0.514 | 0.56 | Po8 | 2.33 |
| F9 | 0.85 | 0.467 0.500 0.314 | 0.57 | Po5 | 2.53 |
| F20 | 0.85 | 0.450 0.733 0.871 | 0.55 | Po7 | 2.39 |
| F16 | 0.85 | 0.700 0.933 0.971 | 0.53 | Po7 | 2.37 |
| Po2 | 0.78 | 0.183 0.350 0.229 | 1.56 | Cs8 | 3.16 |
| Po4 | 0.78 | 0.200 0.783 0.214 | 1.57 | Cs3 | 3.32 |
| Po3 | 0.61 | 0.950 0.417 0.029 | 0.96 | F21 | 2.22 |
| Po6 | 0.60 | 0.583 0.567 0.429 | 1.01 | F10 | 2.10 |

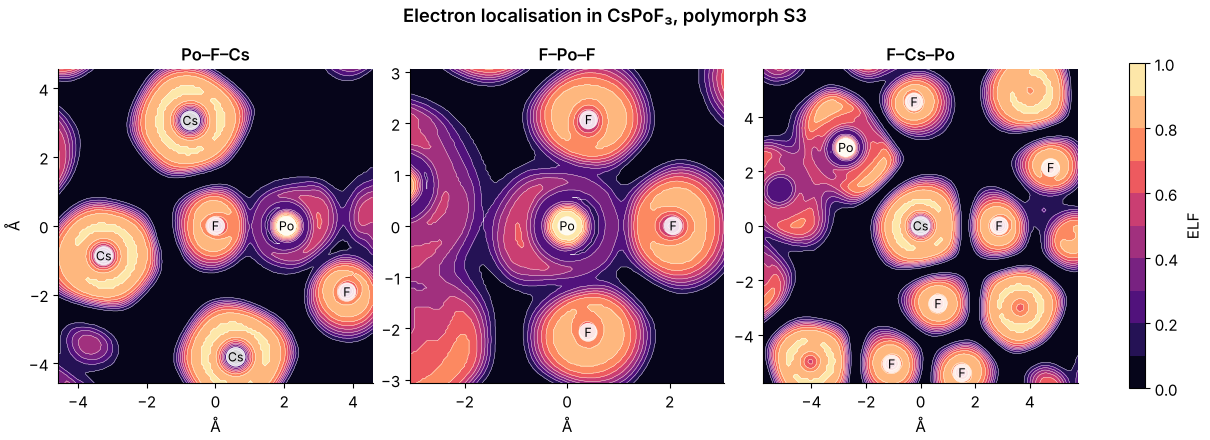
The electron localisation function of the valence electrons in planes through Po–F–Cs, F–Po–F and F–Cs–Po. Atoms within 0.35 Å of a plane are labelled, and values inside their cores mean nothing. Any specks or ragged edges where the density is low are numerical noise.

VASP averages an electron's electrostatic energy in the smooth density over a small sphere round each nucleus. Between atoms of one element, a lower energy tends to bind the core electrons more tightly. It isn't a core level, which also feels exchange and correlation, and the true shape of the atom's own shells inside its sphere. So calculated core levels can split by more or less. These are VASP's values in eV, with the atoms in order of atomic number.

```
 average (electrostatic) potential at core
       1-121.1997       2-121.0989       3-121.0133       4-120.8802       5-120.8689
       6-120.8903       7-120.9365       8-120.9238       9-120.2761      10-121.0286
      11-121.1949      12-121.2801      13-120.9939      14-121.1116      15-121.0183
      16-120.8953      17-121.3166      18-121.1156      19-121.2177      20-120.9942
      21-120.6754      22-120.3853      23-121.1947      24-121.1485      25 -75.9030
      26 -75.7738      27 -76.1288      28 -75.9583      29 -75.8841      30 -75.8350
      31 -76.0392      32 -76.2278      33 -67.6058      34 -66.3599      35 -69.4839
      36 -66.3564      37 -67.4510      38 -69.4296      39 -69.4203      40 -69.5193
```

| Site | Energy at the core (eV) | Below the element's mean (eV) | Madelung potential of the Bader charges (V) | Of the nominal charges (V) |
| --- | --- | --- | --- | --- |
| Cs1 | -75.903 | -0.07 | -8.94 | -16.20 |
| Cs2 | -75.774 | -0.19 | -9.08 | -17.09 |
| Cs3 | -76.129 | +0.16 | -7.78 | -8.03 |
| Cs4 | -75.958 | -0.01 | -7.97 | -7.58 |
| Cs5 | -75.884 | -0.08 | -9.34 | -17.37 |
| Cs6 | -75.835 | -0.13 | -9.16 | -16.56 |
| Cs7 | -76.039 | +0.07 | -7.59 | -7.49 |
| Cs8 | -76.228 | +0.26 | -7.65 | -7.47 |
| Po1 | -67.606 | -0.60 | -5.90 | -7.33 |
| Po2 | -66.360 | -1.84 | +4.24 | -0.22 |
| Po3 | -69.484 | +1.28 | -22.15 | -22.69 |
| Po4 | -66.356 | -1.85 | +4.29 | +0.10 |
| Po5 | -67.451 | -0.75 | -5.24 | -6.90 |
| Po6 | -69.430 | +1.23 | -23.04 | -24.32 |
| Po7 | -69.420 | +1.22 | -20.90 | -19.57 |
| Po8 | -69.519 | +1.32 | -21.33 | -19.60 |
| F1 | -121.200 | +0.21 | +7.75 | +5.25 |
| F2 | -121.099 | +0.11 | +7.72 | +3.00 |
| F3 | -121.013 | +0.03 | +8.27 | +6.90 |
| F4 | -120.880 | -0.11 | +8.11 | +5.78 |
| F5 | -120.869 | -0.12 | +8.20 | +5.58 |
| F6 | -120.890 | -0.10 | +8.42 | +5.41 |
| F7 | -120.936 | -0.05 | +7.10 | +1.43 |
| F8 | -120.924 | -0.06 | +7.25 | +3.10 |
| F9 | -120.276 | -0.71 | +7.59 | +15.49 |
| F10 | -121.029 | +0.04 | +8.13 | +13.33 |
| F11 | -121.195 | +0.21 | +6.58 | -0.57 |
| F12 | -121.280 | +0.29 | +6.45 | -0.34 |
| F13 | -120.994 | +0.01 | +8.33 | +4.43 |
| F14 | -121.112 | +0.13 | +7.91 | +6.22 |
| F15 | -121.018 | +0.03 | +7.95 | +4.32 |
| F16 | -120.895 | -0.09 | +8.19 | +5.85 |
| F17 | -121.317 | +0.33 | +8.22 | +6.22 |
| F18 | -121.116 | +0.13 | +7.95 | +6.68 |
| F19 | -121.218 | +0.23 | +8.45 | +7.04 |
| F20 | -120.994 | +0.01 | +8.40 | +6.03 |
| F21 | -120.675 | -0.31 | +7.35 | +12.18 |
| F22 | -120.385 | -0.60 | +6.75 | +15.80 |
| F23 | -121.195 | +0.21 | +6.41 | +0.69 |
| F24 | -121.148 | +0.16 | +6.66 | +0.93 |

The Madelung potentials are Ewald sums over point charges at the other nuclei. A higher one binds electrons more tightly, but it leaves out the atom's own charge and the shapes of its neighbours, so it need not follow small shifts. Their energy, E = ½ Σ qV, is -5.49 eV per atom with the Bader charges and -5.50 with the nominal ones.

## Thermal expansion and heat capacity of polymorph S3

The potential here is PET-MAD (pet-mad-s v1.6.0), an open one that learned r²SCAN and covers these elements. It has no spin–orbit coupling, and no bar covers that. Po is given a mass of 208.98, and the heat and damage of radioactive decay are left out.

A harmonic crystal doesn't expand. A real one does because its frequencies change with strain, so that straining it can lower the phonons' free energy at the cost of some elastic energy. Two routes are taken. The first expands to first order about the static structure, which gives every direction. The second finds the least of the free energy over several volumes, which also gives the bulk modulus against temperature, but it keeps the static shape of the cell at each volume. Neither includes the change of frequency that the phonons' own amplitudes bring.

### Polymorph S3

The structure (P1, 40 atoms) was taken from DFT and relaxed again in PET-MAD, since phonons need a structure at rest in the forces that are used. Its volume went from 24.659 to 25.783 Å³ per atom, a change of 4.6%, and the furthest that an atom moved within the cell was 0.798 Å. The conventional cell is then a = 9.395, b = 9.472 and c = 12.042 Å, with α = 79.3°, β = 78.5° and γ = 86.6°.

The force constants come from moving each of the 40 atoms of the primitive cell by ±0.02 Å along three axes, in a supercell of 280 atoms whose shortest repeat is 20.5 Å. On a mesh of 8×8×6 wave vectors, which avoids Γ, the frequencies reach 15.09 THz and average 5.06 THz. The lowest is 0.04 THz, so none on this mesh is imaginary.

The softest interpolated modes were calculated again in supercells that hold their wave vectors, which are given in the conventional cell's reciprocal axes.

| q | Atoms in the supercell | Lowest mode as interpolated (THz) | Calculated directly (THz) |
| --- | --- | --- | --- |
| (0, 1/8, 1/8) | 320 | 0.08i | 0.14 |

The mesh's modes are spread as follows, per atom of the crystal. Each mode is divided among the elements by their shares of its kinetic energy.

| Frequency (THz) | All | F | Cs | Po |
| --- | --- | --- | --- | --- |
| 0.00 to 0.50 | 0.0371 | 0.0052 | 0.0119 | 0.0200 |
| 0.50 to 1.01 | 0.1842 | 0.0240 | 0.0523 | 0.1080 |
| 1.01 to 1.51 | 0.2723 | 0.0368 | 0.1218 | 0.1136 |
| 1.51 to 2.01 | 0.3090 | 0.0437 | 0.1940 | 0.0712 |
| 2.01 to 2.52 | 0.3310 | 0.1075 | 0.1541 | 0.0694 |
| 2.52 to 3.02 | 0.2005 | 0.1441 | 0.0297 | 0.0267 |
| 3.02 to 3.52 | 0.1934 | 0.1302 | 0.0232 | 0.0399 |
| 3.52 to 4.02 | 0.1725 | 0.1196 | 0.0053 | 0.0475 |
| 4.02 to 4.53 | 0.1016 | 0.0871 | 0.0020 | 0.0124 |
| 4.53 to 5.03 | 0.1147 | 0.1039 | 0.0020 | 0.0087 |
| 5.03 to 5.53 | 0.1087 | 0.1043 | 0.0010 | 0.0034 |
| 5.53 to 6.04 | 0.1250 | 0.1088 | 0.0012 | 0.0149 |
| 6.04 to 6.54 | 0.0250 | 0.0209 | 0.0001 | 0.0040 |
| 6.54 to 7.04 | 0.1250 | 0.1175 | 0.0005 | 0.0069 |
| 7.04 to 7.55 | 0.0500 | 0.0478 | 0.0001 | 0.0020 |
| 7.55 to 8.05 | 0.0500 | 0.0485 | 0.0001 | 0.0014 |
| 10.06 to 10.57 | 0.0500 | 0.0441 | 0.0000 | 0.0059 |
| 11.07 to 11.57 | 0.0154 | 0.0145 | 0.0000 | 0.0008 |
| 11.57 to 12.07 | 0.1674 | 0.1466 | 0.0001 | 0.0207 |
| 12.07 to 12.58 | 0.0828 | 0.0731 | 0.0001 | 0.0097 |
| 12.58 to 13.08 | 0.0983 | 0.0944 | 0.0000 | 0.0039 |
| 13.08 to 13.58 | 0.0667 | 0.0632 | 0.0001 | 0.0035 |
| 13.58 to 14.09 | 0.0794 | 0.0766 | 0.0000 | 0.0028 |
| 14.09 to 14.59 | 0.0273 | 0.0257 | 0.0000 | 0.0017 |
| 14.59 to 15.09 | 0.0126 | 0.0117 | 0.0000 | 0.0009 |

#### Heat capacity and entropy

With x = hν/kT, a mode adds k·x²eˣ/(eˣ − 1)² to the heat capacity, k[x/(eˣ − 1) − ln(1 − e⁻ˣ)] to the entropy, and hν/2 + kT ln(1 − e⁻ˣ) to the free energy. These are averaged over the mesh, and given per atom. The mean square frequency is 42.78 THz², which corresponds to a Debye temperature of (h/k)·√(5⟨ν²⟩/3) = 405 K.

| T (K) | Free energy (meV) | Energy (meV) | Entropy (k) | Cv (k) | Cv (J/(g K)) |
| --- | --- | --- | --- | --- | --- |
| 0 | 31.41 | 31.41 | 0.0000 | 0.0000 | 0.0000 |
| 30 | 30.97 | 32.22 | 0.4854 | 0.7874 | 0.0821 |
| 40 | 30.44 | 33.03 | 0.7516 | 1.0674 | 0.1112 |
| 50 | 29.67 | 34.05 | 1.0152 | 1.2957 | 0.1350 |
| 75 | 26.82 | 37.31 | 1.6243 | 1.7052 | 0.1777 |
| 100 | 22.73 | 41.30 | 2.1547 | 1.9796 | 0.2063 |
| 125 | 17.58 | 45.79 | 2.6191 | 2.1817 | 0.2274 |
| 150 | 11.49 | 50.67 | 3.0312 | 2.3365 | 0.2435 |
| 200 | −3.14 | 61.23 | 3.7351 | 2.5497 | 0.2657 |
| 250 | −20.53 | 72.52 | 4.3193 | 2.6808 | 0.2794 |
| 300 | −40.24 | 84.27 | 4.8160 | 2.7644 | 0.2881 |
| 350 | −61.94 | 96.30 | 5.2466 | 2.8201 | 0.2939 |
| 400 | −85.38 | 108.54 | 5.6258 | 2.8585 | 0.2979 |
| 450 | −110.36 | 120.92 | 5.9642 | 2.8861 | 0.3008 |
| 500 | −136.72 | 133.40 | 6.2694 | 2.9064 | 0.3029 |
| 600 | −193.11 | 158.58 | 6.8019 | 2.9338 | 0.3058 |
| 700 | −253.73 | 183.94 | 7.2555 | 2.9507 | 0.3075 |
| 800 | −317.99 | 209.41 | 7.6503 | 2.9619 | 0.3087 |
| 900 | −385.45 | 234.97 | 7.9996 | 2.9696 | 0.3095 |
| 1000 | −455.76 | 260.59 | 8.3128 | 2.9752 | 0.3101 |

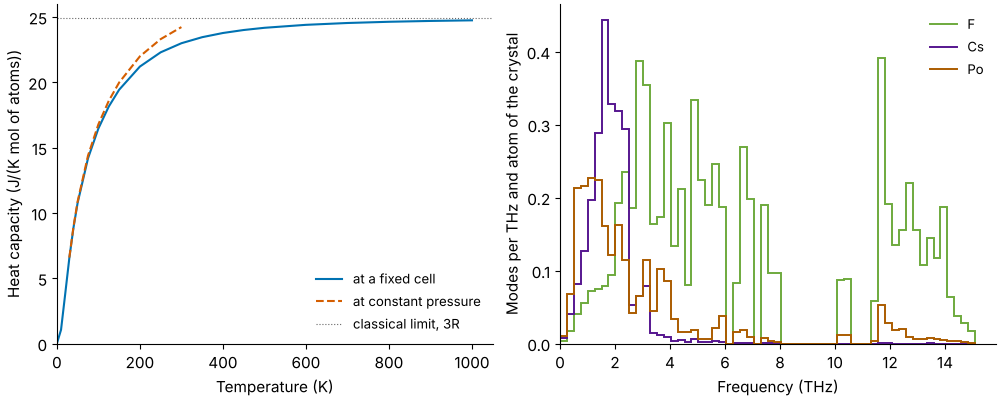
The lattice's heat capacity in S3 (left), and the density of the phonons from which it comes, divided among the elements by their shares of each mode's kinetic energy (right). The curve at constant pressure ends before the strain from warming passes 1.7% in the mean or 3% in one direction.

#### Stiffness

The cell was strained by ±0.6% in each of the six Voigt directions, with shears as engineering strains, and its atoms were relaxed each time. x, y and z are the Cartesian axes in which the conventional cell's unit vectors are a = (1.000, −0.012, 0.015), b = (0.072, 0.997, 0.008), c = (0.187, 0.165, 0.968). Stresses are in GPa, and positive in tension.

| Strain | xx | yy | zz | yz | xz | xy | Energy (meV/atom) | Largest shift (Å) |
| --- | --- | --- | --- | --- | --- | --- | --- | --- |
| +xx | 0.173 | 0.051 | 0.099 | −0.007 | 0.000 | 0.002 | 0.084 | 0.035 |
| −xx | −0.178 | −0.054 | −0.105 | 0.005 | 0.002 | −0.001 | 0.085 | 0.039 |
| +yy | 0.052 | 0.174 | 0.096 | 0.001 | −0.006 | 0.000 | 0.085 | 0.034 |
| −yy | −0.052 | −0.185 | −0.101 | −0.004 | 0.008 | 0.001 | 0.089 | 0.037 |
| +zz | 0.100 | 0.096 | 0.129 | −0.008 | −0.004 | 0.009 | 0.062 | 0.016 |
| −zz | −0.104 | −0.101 | −0.130 | 0.008 | 0.005 | −0.009 | 0.063 | 0.017 |
| +yz | −0.008 | 0.002 | −0.009 | 0.040 | 0.009 | 0.002 | 0.021 | 0.039 |
| −yz | 0.005 | −0.004 | 0.007 | −0.048 | −0.007 | 0.000 | 0.023 | 0.020 |
| +xz | −0.002 | −0.008 | −0.005 | 0.007 | 0.047 | −0.001 | 0.023 | 0.013 |
| −xz | 0.000 | 0.006 | 0.004 | −0.008 | −0.046 | 0.001 | 0.023 | 0.013 |
| +xy | 0.001 | −0.002 | 0.009 | 0.000 | −0.001 | 0.040 | 0.019 | 0.015 |
| −xy | −0.003 | 0.000 | −0.009 | 0.000 | 0.001 | −0.039 | 0.019 | 0.015 |

Each column of the stiffness is the difference between two such stresses over 0.012. So C₁₁ = (0.173 − (−0.178))/0.012 = 29.2 GPa. Making the matrix symmetric and giving it the relaxed structure's symmetry changes no entry by more than 0.1 GPa.

| C (GPa) | xx | yy | zz | yz | xz | xy |
| --- | --- | --- | --- | --- | --- | --- |
| xx | 29.2 | 8.7 | 17.0 | −1.0 | −0.2 | 0.3 |
| yy | 8.7 | 29.9 | 16.4 | 0.5 | −1.2 | −0.1 |
| zz | 17.0 | 16.4 | 21.6 | −1.4 | −0.8 | 1.5 |
| yz | −1.0 | 0.5 | −1.4 | 7.3 | 1.2 | 0.1 |
| xz | −0.2 | −1.2 | −0.8 | 1.2 | 7.8 | −0.1 |
| xy | 0.3 | −0.1 | 1.5 | 0.1 | −0.1 | 6.6 |

Its least eigenvalue is 4.0 GPa, so it resists every strain. Its inverse is the compliance S, and one over the sum of S's upper left nine entries is the static bulk modulus under even pressure, 18.2 GPa.

#### Grüneisen parameters

The force constants were calculated again in each of the twelve strained cells. A mode with eigenvector e and angular frequency ω then has γᵢ = −⟨e|∂D/∂εᵢ|e⟩/(2ω²) = −∂ln ω/∂εᵢ, where D is the dynamical matrix, and its volume parameter is the mean of γ along x, y and z. The optical modes at Γ are these. Modes within 0.005 THz share their mean. No separate long-range electric term is added to the phonons, so the splitting of longitudinal from transverse optical modes is missing at Γ and rough near it.

| Mode | THz | Mostly | γ xx | γ yy | γ zz | γ volume |
| --- | --- | --- | --- | --- | --- | --- |
| 4 | 0.69 | Po 72% | −1.18 | −1.55 | 2.42 | −0.10 |
| 5 | 0.74 | Po 74% | −1.31 | −6.18 | 1.85 | −1.88 |
| 6 | 0.83 | Po 61% | −1.98 | −3.29 | 2.29 | −0.99 |
| 7 | 0.87 | Po 59% | 1.28 | 0.64 | −0.07 | 0.62 |
| 8 | 0.90 | Po 49% | −0.15 | −0.33 | −0.64 | −0.37 |
| 9 | 0.98 | Po 53% | 1.50 | 0.37 | 0.78 | 0.88 |
| 10 | 1.04 | Po 57% | 1.43 | 0.77 | 2.43 | 1.55 |
| 11 | 1.07 | Po 60% | 1.35 | 0.88 | 0.61 | 0.95 |
| 12 | 1.13 | Po 49% | 1.05 | 0.75 | 1.12 | 0.97 |
| 13 | 1.14 | Po 47% | 0.99 | 1.13 | 0.83 | 0.98 |
| 14 | 1.24 | Cs 55% | 1.23 | 0.77 | 1.30 | 1.10 |
| 15 | 1.28 | Cs 62% | 1.75 | 1.49 | 0.74 | 1.33 |
| 16 | 1.34 | Cs 56% | 1.27 | 1.21 | 0.76 | 1.08 |
| 17 | 1.36 | Cs 64% | 1.14 | 2.17 | 0.52 | 1.28 |
| 18 | 1.42 | Cs 59% | 1.44 | 0.70 | 0.74 | 0.96 |
| 19 | 1.44 | Cs 50% | 1.70 | 1.86 | 0.51 | 1.36 |
| 20 | 1.47 | Cs 50% | 2.18 | 3.74 | 0.32 | 2.08 |
| 21 | 1.52 | Cs 67% | 1.39 | 2.34 | 1.45 | 1.73 |
| 22 | 1.55 | Cs 71% | 1.67 | 1.57 | 1.41 | 1.55 |
| 23 | 1.59 | Cs 63% | 1.98 | 2.06 | 1.25 | 1.76 |
| 24 | 1.63 | Cs 58% | 1.80 | 1.44 | 1.03 | 1.42 |
| 25 | 1.65 | Cs 55% | 1.89 | 1.39 | 0.36 | 1.21 |
| 26 | 1.67 | Cs 80% | 1.80 | 1.04 | 1.51 | 1.45 |
| 27 | 1.72 | Cs 46% | 1.76 | 1.16 | 0.97 | 1.30 |
| 28 | 1.78 | Cs 56% | 1.96 | 1.44 | 2.48 | 1.96 |
| 29 | 1.79 | Cs 72% | −0.37 | 3.27 | 1.07 | 1.32 |
| 30 | 1.88 | Cs 69% | 1.61 | 1.53 | 1.82 | 1.65 |
| 31 | 1.93 | Cs 63% | 1.82 | 1.32 | 2.41 | 1.85 |
| 32 | 1.96 | Cs 56% | 1.29 | 1.33 | 2.09 | 1.57 |
| 33 | 2.01 | Cs 55% | 1.67 | 1.36 | 1.96 | 1.67 |
| 34 | 2.02 | F 45% | 1.24 | 1.26 | 2.36 | 1.62 |
| 35 | 2.08 | Cs 44% | 0.77 | 2.13 | 2.00 | 1.63 |
| 36 | 2.09 | Cs 37% | 0.56 | 2.24 | 1.51 | 1.44 |
| 37 | 2.12 | Po 38% | 0.75 | 0.52 | 1.66 | 0.98 |
| 38 | 2.19 | Cs 42% | 1.38 | 0.80 | 1.08 | 1.09 |
| 39 | 2.22 | Cs 49% | 1.26 | 1.15 | 1.97 | 1.46 |
| 40 | 2.27 | F 58% | 1.43 | 1.88 | 2.53 | 1.95 |
| 41 | 2.34 | F 64% | 0.82 | 1.27 | 2.13 | 1.41 |
| 42 | 2.36 | Cs 55% | 1.63 | 1.22 | 2.10 | 1.65 |
| 43 | 2.39 | Cs 54% | 1.22 | 1.22 | 2.19 | 1.54 |
| 44 | 2.44 | Cs 52% | 1.47 | 1.54 | 2.50 | 1.84 |
| 45 | 2.50 | Cs 60% | 1.85 | 1.67 | 2.25 | 1.92 |
| 46 | 2.59 | F 67% | 1.51 | 2.54 | 2.37 | 2.14 |
| 47 | 2.62 | F 59% | 2.50 | 2.22 | 1.84 | 2.19 |
| 48 | 2.75 | F 71% | 1.04 | 2.30 | 2.13 | 1.83 |
| 49 | 2.80 | F 76% | 1.91 | 1.82 | 1.72 | 1.82 |
| 50 | 2.84 | F 78% | 1.77 | 1.30 | 1.96 | 1.68 |
| 51 | 2.87 | F 66% | 0.93 | 1.74 | 1.54 | 1.40 |
| 52 | 2.96 | F 79% | 3.00 | 2.16 | 1.96 | 2.37 |
| 53 | 3.00 | F 72% | 2.28 | 1.39 | 1.78 | 1.82 |
| 54 | 3.04 | F 71% | 1.98 | 2.66 | 1.99 | 2.21 |
| 55 | 3.08 | F 79% | 1.73 | 1.65 | 1.44 | 1.61 |
| 56 | 3.10 | F 58% | 1.78 | 1.08 | 1.36 | 1.41 |
| 57 | 3.13 | F 79% | 3.00 | 1.27 | 1.67 | 1.98 |
| 58 | 3.22 | F 65% | 2.04 | 1.02 | 1.09 | 1.38 |
| 59 | 3.28 | Po 44% | 1.06 | 1.14 | 1.49 | 1.23 |
| 60 | 3.46 | F 74% | 0.89 | 0.72 | 1.05 | 0.89 |
| 61 | 3.49 | F 75% | 1.13 | 0.48 | 0.88 | 0.83 |
| 62 | 3.52 | F 57% | 0.82 | 0.49 | 0.70 | 0.67 |
| 63 | 3.56 | F 86% | 0.96 | 1.14 | 1.15 | 1.08 |
| 64 | 3.70 | Po 71% | 0.84 | 0.94 | 0.33 | 0.70 |
| 65 | 3.84 | F 90% | 0.69 | 0.49 | 0.41 | 0.53 |
| 66 | 3.89 | F 89% | 0.84 | 0.79 | 0.66 | 0.76 |
| 67 | 3.92 | F 68% | 0.53 | 0.46 | 0.51 | 0.50 |
| 68 | 3.92 | Po 52% | 0.53 | 0.46 | 0.51 | 0.50 |
| 69 | 4.11 | F 71% | 1.07 | 1.14 | 0.77 | 0.99 |
| 70 | 4.26 | F 94% | 0.30 | 0.99 | 0.78 | 0.69 |
| 71 | 4.34 | F 96% | 0.55 | 1.07 | 0.78 | 0.80 |
| 72 | 4.46 | F 88% | 0.34 | 0.34 | 0.84 | 0.51 |
| 73 | 4.58 | F 81% | 0.30 | 0.38 | 0.53 | 0.40 |
| 74 | 4.76 | F 81% | 1.76 | 1.25 | 0.24 | 1.09 |
| 75 | 4.90 | F 98% | 0.89 | 1.13 | 0.54 | 0.85 |
| 76 | 4.95 | F 92% | 0.61 | 0.77 | −0.31 | 0.36 |
| 77 | 4.98 | F 99% | 0.56 | 0.46 | 0.38 | 0.47 |
| 78 | 5.00 | F 98% | 1.11 | 0.98 | 0.10 | 0.73 |
| 79 | 5.08 | F 97% | 0.64 | 0.45 | 0.20 | 0.43 |
| 80 | 5.33 | F 97% | 1.33 | 0.94 | 0.35 | 0.87 |
| 81 | 5.41 | F 94% | 0.94 | 1.04 | 0.39 | 0.79 |
| 82 | 5.72 | F 93% | 1.09 | 0.87 | 0.48 | 0.81 |
| 83 | 5.74 | F 87% | 0.94 | 0.65 | 0.12 | 0.57 |
| 84 | 5.80 | F 84% | 0.86 | 0.66 | −0.27 | 0.42 |
| 85 | 5.87 | F 91% | 0.83 | 0.82 | 0.39 | 0.68 |
| 86 | 5.97 | F 85% | 0.63 | 0.61 | −0.10 | 0.38 |
| 87 | 6.45 | F 85% | 0.64 | 0.68 | −0.18 | 0.38 |
| 88 | 6.55 | F 95% | 0.59 | 1.14 | −0.23 | 0.50 |
| 89 | 6.63 | F 95% | 1.41 | 0.79 | −0.18 | 0.67 |
| 90 | 6.73 | F 87% | 0.72 | 0.65 | −0.26 | 0.37 |
| 91 | 6.80 | F 95% | 0.33 | 1.23 | −0.20 | 0.45 |
| 92 | 6.89 | F 96% | 1.87 | 0.42 | −0.10 | 0.73 |
| 93 | 7.32 | F 95% | 0.87 | 0.72 | −0.29 | 0.43 |
| 94 | 7.43 | F 96% | 0.81 | 0.64 | −0.28 | 0.39 |
| 95 | 7.68 | F 97% | 1.22 | 0.12 | −0.15 | 0.40 |
| 96 | 7.91 | F 97% | 0.15 | 0.96 | −0.30 | 0.27 |
| 97 | 10.22 | F 88% | −0.43 | −0.54 | 0.24 | −0.24 |
| 98 | 10.46 | F 89% | −0.34 | 0.15 | 0.28 | 0.03 |
| 99 | 11.60 | F 86% | 0.10 | 0.58 | −0.02 | 0.22 |
| 100 | 11.61 | F 94% | 0.07 | 0.49 | 0.17 | 0.24 |
| 101 | 11.68 | F 84% | 0.24 | 0.64 | −0.03 | 0.28 |
| 102 | 11.79 | F 83% | 0.70 | 0.37 | −0.04 | 0.35 |
| 103 | 11.85 | F 89% | 0.34 | 0.29 | −0.04 | 0.20 |
| 104 | 11.87 | F 87% | 0.39 | 0.29 | 0.05 | 0.25 |
| 105 | 11.90 | F 92% | 0.37 | 0.47 | −0.11 | 0.24 |
| 106 | 11.96 | F 85% | 0.38 | 0.36 | −0.16 | 0.19 |
| 107 | 12.14 | F 85% | 0.47 | 0.30 | −0.10 | 0.22 |
| 108 | 12.27 | F 92% | 0.54 | 0.24 | −0.32 | 0.15 |
| 109 | 12.52 | F 85% | 0.27 | 0.34 | −0.10 | 0.17 |
| 110 | 12.62 | F 87% | 0.46 | 0.19 | 0.00 | 0.22 |
| 111 | 12.69 | F 96% | 0.38 | 0.37 | 0.06 | 0.27 |
| 112 | 12.80 | F 98% | 0.35 | 0.49 | 0.12 | 0.32 |
| 113 | 12.87 | F 94% | 0.32 | 0.21 | −0.20 | 0.11 |
| 114 | 13.08 | F 98% | 0.32 | 0.22 | −0.10 | 0.15 |
| 115 | 13.42 | F 99% | 0.38 | 0.44 | 0.07 | 0.30 |
| 116 | 13.52 | F 96% | 0.21 | 0.32 | −0.11 | 0.14 |
| 117 | 13.70 | F 98% | 0.35 | 0.16 | 0.06 | 0.19 |
| 118 | 13.99 | F 98% | 0.41 | 0.18 | −0.08 | 0.17 |
| 119 | 14.13 | F 99% | 0.36 | 0.32 | 0.17 | 0.29 |
| 120 | 14.94 | F 94% | 0.31 | 0.25 | −0.09 | 0.16 |

Over the whole mesh, with the branches numbered by frequency at each wave vector:

| Branch | Range (THz) | Mean γ | Its standard deviation | Heat capacity at 300 K (k) | Mostly |
| --- | --- | --- | --- | --- | --- |
| 1 | 0.04 to 0.56 | −0.83 | 2.82 | 0.979 | Po 52% |
| 2 | 0.11 to 0.61 | −0.07 | 1.74 | 0.999 | Po 61% |
| 3 | 0.23 to 0.67 | −0.94 | 2.19 | 0.999 | Po 64% |
| 4 | 0.60 to 0.76 | −0.66 | 1.51 | 0.999 | Po 65% |
| 5 | 0.66 to 0.81 | −0.10 | 1.21 | 0.999 | Po 62% |
| 6 | 0.74 to 0.86 | 0.50 | 0.81 | 0.999 | Po 58% |
| 7 | 0.79 to 0.93 | 0.66 | 0.60 | 0.998 | Po 54% |
| 8 | 0.85 to 0.98 | 0.83 | 0.55 | 0.998 | Po 53% |
| 9 | 0.89 to 1.04 | 0.97 | 0.47 | 0.998 | Po 51% |
| 10 | 0.98 to 1.10 | 0.95 | 0.51 | 0.998 | Po 50% |
| 11 | 1.05 to 1.18 | 1.09 | 0.37 | 0.997 | Po 48% |
| 12 | 1.09 to 1.20 | 1.05 | 0.32 | 0.997 | Po 44% |
| 13 | 1.14 to 1.24 | 1.08 | 0.33 | 0.997 | Po 46% |
| 14 | 1.19 to 1.30 | 1.18 | 0.31 | 0.997 | Cs 45% |
| 15 | 1.21 to 1.36 | 1.22 | 0.34 | 0.996 | Cs 43% |
| 16 | 1.28 to 1.41 | 1.35 | 0.38 | 0.996 | Cs 46% |
| 17 | 1.34 to 1.46 | 1.23 | 0.34 | 0.996 | Cs 45% |
| 18 | 1.36 to 1.49 | 1.40 | 0.34 | 0.996 | Cs 50% |
| 19 | 1.42 to 1.53 | 1.33 | 0.34 | 0.995 | Cs 53% |
| 20 | 1.45 to 1.57 | 1.32 | 0.27 | 0.995 | Cs 59% |
| 21 | 1.49 to 1.60 | 1.33 | 0.21 | 0.995 | Cs 61% |
| 22 | 1.53 to 1.63 | 1.38 | 0.19 | 0.995 | Cs 62% |
| 23 | 1.56 to 1.67 | 1.41 | 0.21 | 0.995 | Cs 64% |
| 24 | 1.60 to 1.70 | 1.35 | 0.15 | 0.994 | Cs 68% |
| 25 | 1.63 to 1.76 | 1.48 | 0.17 | 0.994 | Cs 68% |
| 26 | 1.65 to 1.78 | 1.53 | 0.17 | 0.994 | Cs 69% |
| 27 | 1.69 to 1.82 | 1.53 | 0.16 | 0.993 | Cs 68% |
| 28 | 1.75 to 1.85 | 1.46 | 0.12 | 0.993 | Cs 67% |
| 29 | 1.80 to 1.90 | 1.56 | 0.22 | 0.993 | Cs 66% |
| 30 | 1.84 to 1.93 | 1.60 | 0.18 | 0.992 | Cs 60% |
| 31 | 1.90 to 1.98 | 1.50 | 0.20 | 0.992 | Cs 52% |
| 32 | 1.93 to 2.01 | 1.65 | 0.19 | 0.992 | Cs 54% |
| 33 | 2.00 to 2.06 | 1.65 | 0.17 | 0.991 | Cs 46% |
| 34 | 2.03 to 2.10 | 1.59 | 0.19 | 0.991 | Cs 45% |
| 35 | 2.06 to 2.15 | 1.56 | 0.17 | 0.991 | Cs 47% |
| 36 | 2.09 to 2.17 | 1.63 | 0.19 | 0.990 | Cs 48% |
| 37 | 2.12 to 2.20 | 1.67 | 0.22 | 0.990 | Cs 47% |
| 38 | 2.17 to 2.24 | 1.58 | 0.22 | 0.990 | Cs 47% |
| 39 | 2.22 to 2.29 | 1.58 | 0.16 | 0.989 | Cs 50% |
| 40 | 2.25 to 2.35 | 1.64 | 0.17 | 0.989 | Cs 50% |
| 41 | 2.28 to 2.36 | 1.55 | 0.15 | 0.989 | Cs 46% |
| 42 | 2.33 to 2.39 | 1.60 | 0.10 | 0.988 | Cs 50% |
| 43 | 2.37 to 2.42 | 1.68 | 0.15 | 0.988 | F 44% |
| 44 | 2.41 to 2.47 | 1.66 | 0.22 | 0.988 | Cs 47% |
| 45 | 2.44 to 2.50 | 1.67 | 0.12 | 0.987 | Cs 48% |
| 46 | 2.47 to 2.59 | 2.05 | 0.09 | 0.986 | F 61% |
| 47 | 2.57 to 2.63 | 2.05 | 0.10 | 0.986 | F 61% |
| 48 | 2.71 to 2.78 | 1.68 | 0.11 | 0.984 | F 72% |
| 49 | 2.74 to 2.82 | 1.72 | 0.14 | 0.984 | F 75% |
| 50 | 2.80 to 2.85 | 1.59 | 0.14 | 0.983 | F 76% |
| 51 | 2.85 to 2.90 | 1.52 | 0.19 | 0.983 | F 70% |
| 52 | 2.92 to 2.96 | 1.97 | 0.16 | 0.982 | F 78% |
| 53 | 2.94 to 3.00 | 1.86 | 0.21 | 0.981 | F 74% |
| 54 | 3.00 to 3.05 | 1.93 | 0.17 | 0.981 | F 78% |
| 55 | 3.03 to 3.08 | 1.74 | 0.18 | 0.980 | F 69% |
| 56 | 3.06 to 3.12 | 1.62 | 0.18 | 0.980 | F 68% |
| 57 | 3.11 to 3.15 | 1.75 | 0.18 | 0.979 | F 68% |
| 58 | 3.16 to 3.22 | 1.46 | 0.08 | 0.979 | F 51% |
| 59 | 3.22 to 3.30 | 1.39 | 0.08 | 0.978 | F 58% |
| 60 | 3.43 to 3.48 | 0.80 | 0.06 | 0.975 | F 75% |
| 61 | 3.47 to 3.52 | 0.80 | 0.06 | 0.974 | F 76% |
| 62 | 3.51 to 3.55 | 0.84 | 0.09 | 0.974 | F 76% |
| 63 | 3.55 to 3.59 | 0.93 | 0.09 | 0.973 | F 79% |
| 64 | 3.63 to 3.71 | 0.77 | 0.05 | 0.972 | Po 71% |
| 65 | 3.79 to 3.87 | 0.49 | 0.11 | 0.969 | F 89% |
| 66 | 3.85 to 3.91 | 0.48 | 0.11 | 0.968 | F 87% |
| 67 | 3.91 to 3.96 | 0.61 | 0.07 | 0.968 | F 53% |
| 68 | 3.92 to 4.01 | 0.70 | 0.08 | 0.967 | F 75% |
| 69 | 4.09 to 4.16 | 0.98 | 0.03 | 0.964 | F 66% |
| 70 | 4.24 to 4.29 | 0.75 | 0.03 | 0.962 | F 96% |
| 71 | 4.32 to 4.36 | 0.84 | 0.03 | 0.961 | F 94% |
| 72 | 4.42 to 4.48 | 0.50 | 0.02 | 0.959 | F 87% |
| 73 | 4.51 to 4.67 | 0.40 | 0.04 | 0.956 | F 81% |
| 74 | 4.76 to 4.85 | 1.08 | 0.15 | 0.952 | F 83% |
| 75 | 4.86 to 4.91 | 0.88 | 0.05 | 0.951 | F 97% |
| 76 | 4.95 to 4.99 | 0.61 | 0.14 | 0.949 | F 96% |
| 77 | 4.98 to 5.11 | 0.62 | 0.11 | 0.948 | F 97% |
| 78 | 5.00 to 5.17 | 0.40 | 0.09 | 0.947 | F 96% |
| 79 | 5.09 to 5.26 | 0.42 | 0.05 | 0.945 | F 97% |
| 80 | 5.29 to 5.36 | 0.82 | 0.07 | 0.942 | F 97% |
| 81 | 5.40 to 5.50 | 0.78 | 0.07 | 0.939 | F 94% |
| 82 | 5.56 to 5.71 | 0.64 | 0.16 | 0.935 | F 94% |
| 83 | 5.68 to 5.76 | 0.74 | 0.11 | 0.933 | F 90% |
| 84 | 5.73 to 5.85 | 0.62 | 0.14 | 0.932 | F 87% |
| 85 | 5.78 to 5.92 | 0.51 | 0.13 | 0.930 | F 84% |
| 86 | 5.84 to 6.02 | 0.47 | 0.09 | 0.928 | F 81% |
| 87 | 6.32 to 6.45 | 0.39 | 0.02 | 0.918 | F 84% |
| 88 | 6.55 to 6.59 | 0.43 | 0.04 | 0.913 | F 93% |
| 89 | 6.60 to 6.71 | 0.53 | 0.08 | 0.911 | F 94% |
| 90 | 6.65 to 6.80 | 0.54 | 0.07 | 0.909 | F 94% |
| 91 | 6.80 to 6.93 | 0.56 | 0.05 | 0.906 | F 95% |
| 92 | 6.85 to 7.02 | 0.64 | 0.05 | 0.904 | F 95% |
| 93 | 7.31 to 7.38 | 0.43 | 0.01 | 0.893 | F 96% |
| 94 | 7.43 to 7.54 | 0.42 | 0.02 | 0.889 | F 96% |
| 95 | 7.63 to 7.69 | 0.38 | 0.01 | 0.884 | F 97% |
| 96 | 7.90 to 7.93 | 0.27 | 0.00 | 0.876 | F 97% |
| 97 | 10.08 to 10.22 | −0.16 | 0.03 | 0.806 | F 88% |
| 98 | 10.35 to 10.52 | −0.05 | 0.04 | 0.797 | F 89% |
| 99 | 11.52 to 11.61 | 0.26 | 0.03 | 0.758 | F 95% |
| 100 | 11.57 to 11.71 | 0.21 | 0.04 | 0.755 | F 89% |
| 101 | 11.59 to 11.77 | 0.24 | 0.03 | 0.754 | F 87% |
| 102 | 11.67 to 11.81 | 0.24 | 0.06 | 0.752 | F 86% |
| 103 | 11.71 to 11.87 | 0.26 | 0.03 | 0.750 | F 87% |
| 104 | 11.76 to 11.96 | 0.23 | 0.04 | 0.747 | F 87% |
| 105 | 11.83 to 12.02 | 0.24 | 0.03 | 0.745 | F 87% |
| 106 | 11.98 to 12.13 | 0.18 | 0.03 | 0.739 | F 88% |
| 107 | 12.10 to 12.44 | 0.19 | 0.04 | 0.732 | F 87% |
| 108 | 12.21 to 12.61 | 0.19 | 0.03 | 0.727 | F 90% |
| 109 | 12.46 to 12.69 | 0.24 | 0.05 | 0.722 | F 90% |
| 110 | 12.61 to 12.79 | 0.30 | 0.05 | 0.716 | F 96% |
| 111 | 12.70 to 12.88 | 0.26 | 0.04 | 0.714 | F 97% |
| 112 | 12.80 to 13.09 | 0.23 | 0.03 | 0.709 | F 96% |
| 113 | 12.89 to 13.35 | 0.19 | 0.03 | 0.703 | F 94% |
| 114 | 13.09 to 13.59 | 0.16 | 0.03 | 0.696 | F 94% |
| 115 | 13.38 to 13.72 | 0.22 | 0.04 | 0.688 | F 95% |
| 116 | 13.48 to 13.82 | 0.16 | 0.03 | 0.684 | F 95% |
| 117 | 13.70 to 13.97 | 0.18 | 0.02 | 0.675 | F 96% |
| 118 | 13.92 to 14.05 | 0.23 | 0.03 | 0.670 | F 98% |
| 119 | 14.02 to 14.29 | 0.22 | 0.03 | 0.665 | F 96% |
| 120 | 14.28 to 15.09 | 0.17 | 0.01 | 0.646 | F 93% |

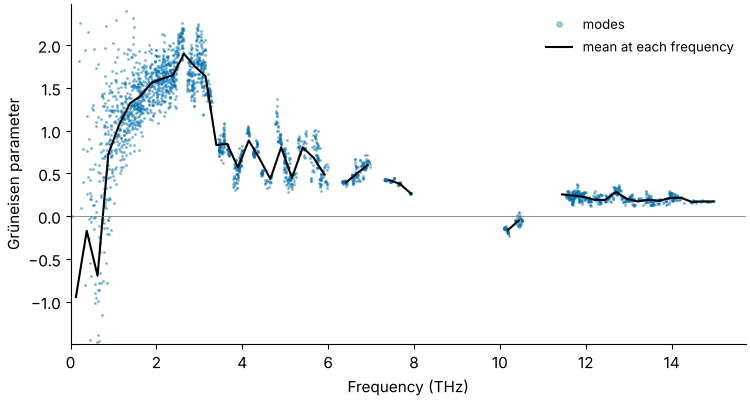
The volume Grüneisen parameters of 2,500 modes of S3 picked at random from the mesh, of which 23 lie outside the plot. A positive one softens as the crystal swells. Modes with a negative one hold 4.2% of the heat capacity at 300 K.

#### Expansion to first order

Warming at a fixed cell builds up a thermal pressure, positive in compression, whose slope with temperature is Σ c·γᵢ/V over the modes, where c is a mode's heat capacity. Letting the cell yield turns that into α = S·Σ c·γ/V. At 300 K, Cv = 2.7644 k per atom and V = 25.783 Å³ per atom, so Cv/V = 1.4803 MPa/K.

| Direction | γ, weighted by heat capacity | Thermal pressure's slope (MPa/K) | α (10⁻⁶/K) |
| --- | --- | --- | --- |
| xx | 0.964 | 1.428 | 33.15 |
| yy | 0.923 | 1.366 | 16.15 |
| zz | 0.853 | 1.263 | 26.54 |
| yz | 0.581 | 0.860 | 140.74 |
| xz | −0.341 | −0.506 | −81.78 |
| xy | 0.018 | 0.027 | −7.19 |

The first three add up to a volume coefficient of 75.8×10⁻⁶/K, and the shears are engineering strains. The tensor's principal values are −56.9, 25.7, 107.0×10⁻⁶/K. Zero-point motion alone swells the static cell by 0.61% in volume. The heat capacity at constant pressure adds T·V·α·C·α, which is 0.1485 k per atom at 300 K.

| T (K) | γ = αBV/Cv | α along a (10⁻⁶/K) | along b | along c | α volume | Volume over the static one (%) | Cp (J/(K mol of atoms)) |
| --- | --- | --- | --- | --- | --- | --- | --- |
| 30 | 1.105 | −3.38 | −12.13 | 40.99 | 25.65 | 0.631 | 6.584 |
| 40 | 1.162 | −0.40 | −10.10 | 47.33 | 36.58 | 0.663 | 8.943 |
| 50 | 1.171 | 2.77 | −7.74 | 50.44 | 44.74 | 0.703 | 10.878 |
| 75 | 1.138 | 10.21 | −1.86 | 50.98 | 57.22 | 0.833 | 14.387 |
| 100 | 1.093 | 16.01 | 2.94 | 48.18 | 63.82 | 0.985 | 16.781 |
| 125 | 1.053 | 20.32 | 6.61 | 45.06 | 67.73 | 1.150 | 18.576 |
| 150 | 1.020 | 23.54 | 9.40 | 42.32 | 70.26 | 1.322 | 19.978 |
| 200 | 0.974 | 27.81 | 13.16 | 38.26 | 73.25 | 1.682 | 21.980 |
| 250 | 0.947 | 30.35 | 15.42 | 35.67 | 74.87 | 2.053 | 23.298 |
| 300 | 0.930 | 31.94 | 16.85 | 34.00 | 75.83 | 2.429 | 24.220 |

Under 30 K the mesh is too coarse for the few modes that count. By 350 K the strain from warming has passed 1.7% in the mean or 3% in one direction, and a theory of first order gives no value.

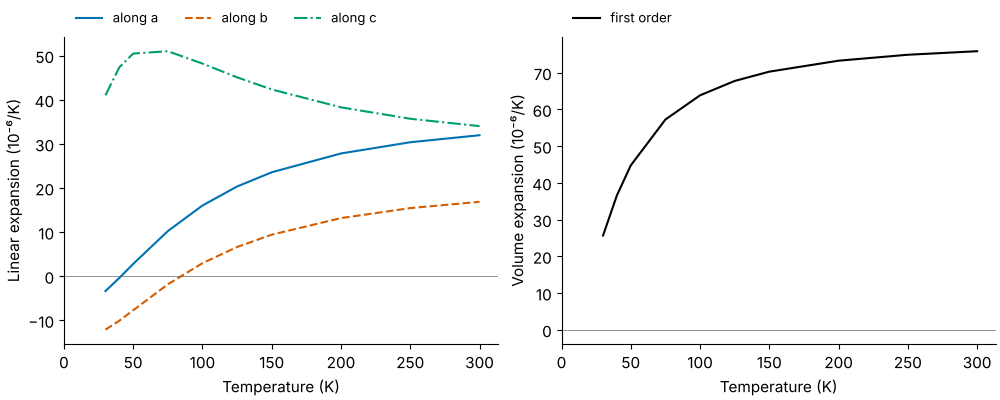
The coefficients of thermal expansion of S3, along the conventional cell's axes to first order (left) and of its volume (right). The first-order curves end before the strain from warming passes 1.7% in the mean or 3% in one direction.

#### The quasi-harmonic approximation over volume

At each of these volumes the cell's shape and the atoms were relaxed in the static potential, and the phonons were calculated again. Energies are in meV per atom, the static one being measured from the static minimum.

| Change (%) | Volume (Å³/atom) | Static energy | Static pressure (GPa) | Lowest mode (THz) | Mean (THz) | Phonons' free energy at 0 K | 300 K | 600 K | 900 K | In the fit |
| --- | --- | --- | --- | --- | --- | --- | --- | --- | --- | --- |
| 0.0 | 25.783 | 0.00 | 0.000 | 0.04 | 5.063 | 31.41 | −40.24 | −193.11 | −385.45 | no |
| 1.0 | 26.041 | 0.14 | −0.177 | 0.04 | 5.035 | 31.23 | −40.94 | −194.48 | −387.49 | no |
| 2.0 | 26.298 | 0.56 | −0.336 | 0.07i | 5.000 | 31.02 | −41.96 | −196.45 | −390.42 | no |
| 3.5 | 26.685 | 1.35 | −0.474 | 0.09i | 4.934 | 30.61 | −43.41 | −199.28 | −394.64 | no |
| 5.0 | 27.072 | 2.74 | −0.673 | 0.08i | 4.895 | 30.37 | −44.63 | −201.68 | −398.23 | no |
| 7.0 | 27.587 | 5.27 | −0.881 | 0.13i | 4.841 | 30.03 | −46.75 | −205.83 | −404.40 | no |
| 9.5 | 28.232 | 7.21 | −0.895 | 0.15i | 4.928 | 30.57 | −44.68 | −201.75 | −398.27 | no |

The scan's 2 volumes below the static one aren't shown, and the fit uses none of them.

Modes that are imaginary or under 0.1 THz are left out of the sums, and take their entropy with them. So the fit uses the longest run of volumes round the static one in which a real lowest mode keeps a third of its frequency, the share that is left out changes by under 0.05%, the cell relaxed, and the results lie on smooth curves.

Fewer than five volumes remain, or the least free energy lies outside them even at 0 K, so this route gives no value.

#### Error bars

A repeat of S3 in a supercell of 120 atoms had 0.41% of its interpolated modes imaginary beyond 0.3i THz, so it gives no value, and the results are sensitive to those settings.

No second calculation gave a value, so there is no error bar.

### The polymorph's values

| At 300 K | Value | Error bar | The bar covers |
| --- | --- | --- | --- |
| Volume expansion, first order (10⁻⁶/K) | 75.8 | not calculated | nothing |
| Grüneisen parameter, αBV/Cv | 0.93 | not calculated | nothing |
| Cp (J/(K mol of atoms)) | 24.22 | not calculated | nothing |
| Vibrational entropy (J/(K mol of atoms)) | 40.04 | not calculated | nothing |
| Static bulk modulus (GPa) | 18.2 | not calculated | nothing |
| Cp (J/(g K)) | 0.304 | not calculated | nothing |
| Debye temperature of the hot limit, from the mean square frequency (K) | 405 | not calculated | nothing |

The linear expansion of S3 at 300 K, to first order and in 10⁻⁶/K, is:

| Run | Along a | Along b | Along c | Least principal value | Middle | Greatest |
| --- | --- | --- | --- | --- | --- | --- |
| Main | 31.9 | 16.8 | 34.0 | −56.9 | 25.7 | 107.0 |

As a test, six supercells were drawn from the harmonic phonons' own distribution of displacements, with zero-point motion. This is the rms force that the harmonic constants miss in them, as a share of the whole, at the first of 100, 300 and 600 K where it passes 40%. A large share need not shift an element's mean frequency much.

| T (K) | All atoms of S3 | F | Cs | Po |
| --- | --- | --- | --- | --- |
| 300 | 36% | 39% | 42% | 32% |
| 600 | 54% | 57% | 62% | 46% |

No bar covers anharmonicity beyond the quasi-harmonic level or the functional's error. A repeat of S3 in a supercell of 120 atoms had 0.41% of its interpolated modes imaginary beyond 0.3i THz, so it gives no value, and the results are sensitive to those settings. For S3 the route over volume gave too little to compare with, so the expansion's bar lacks the two theories' difference, which may be its largest part. For these phonons DFT's structure of S3 was relaxed afresh in PET-MAD, which changed it by 4.6% in volume and up to 0.80 Å in an atom's place. The phonons are those of the result, which can differ from the search's structure too. With the force constants interpolated between the supercell's own wave vectors, S3 has imaginary modes down to 0.08i THz, which are left out of any sum that meets them. At q = (0, 1/8, 1/8) in the conventional cell's reciprocal axes, interpolation gives 0.08i THz, and a supercell that holds that wave vector gives 0.14 THz. So that mode is an artefact of the interpolation. In S3 54% of the rms force at 600 K isn't harmonic, so its values at that temperature and above are rough. For Cs in S3 42% of the rms force isn't harmonic at 300 K, so that element's motion is rough from there. No separate long-range electric term is added to the phonons, so the splitting of longitudinal from transverse optical modes is missing at Γ and rough near it. Values above room temperature assume that the phase survives.



## Thermal conductivity of the lattice of polymorph S3

The potential here is PET-MAD (pet-mad-s v1.6.0), an open one that learned r²SCAN and covers these elements. It has no spin–orbit coupling, and no bar covers that. Po is given a mass of 208.98, and the heat and damage of radioactive decay are left out.

Phonons carry heat in two ways. Each mode travels as a particle until it is scattered, which gives κ = Σ c·v·v·τ/V from its heat capacity c, group velocity v and lifetime τ. Where branches lie closer together than their widths, heat also passes between them like a wave. That second part, the coherence, comes from the terms of the Green–Kubo formula that join two different branches at one wave vector, each weighted by a Lorentzian of their difference in frequency with the sum of their widths. It is negligible in simple crystals, but its share grows with temperature, and it can dominate in large or soft cells. Both need the modes' widths, and so the cubic part of the energy.

### Polymorph S3

The structure (40 atoms in the primitive cell) is at rest in the potential, and its harmonic constants come from a supercell of 280 atoms.

#### How anharmonic it is

Six supercells were drawn at each temperature from the harmonic phonons' own distribution of displacements, with zero-point motion and without modes under 0.3 THz. The measure is the rms of the force that the harmonic constants miss, over the rms of the whole force. Perturbation theory is taken here to be rough where that passes 0.4.

| T (K) | All atoms | F | Cs | Po |
| --- | --- | --- | --- | --- |
| 100 | 0.224 | 0.231 | 0.267 | 0.214 |
| 300 | 0.362 | 0.389 | 0.417 | 0.322 |
| 600 | 0.540 | 0.571 | 0.621 | 0.462 |

#### Third-order force constants

Each atom of the primitive cell was moved by ±0.03 Å along each axis, together with each atom within 6.32 Å of it, in a supercell of 120 atoms. That took 60,768 supercells. From the force F on a third atom, Φ = −[F(+,+) − F(+,−) − F(−,+) + F(−,−)]/(4h²), where h is the step. The constants were kept for the 39,220 ordered sets of three atoms, the first in the primitive cell, that all lie within that range of one another. They should not depend on the order of the three, and averaging over the orders changed them by 0.26%. They should also sum to zero over any one atom, since moving the whole crystal costs nothing. The cut-off breaks that rule slightly, and restoring it changed them by 1.20%.

#### Widths

A mode decays into two others, or merges with one, at a rate given by the golden rule, and its width is that rate over 2π. The sum runs over a mesh of 100 wave vectors, of which 51 are distinct, with tetrahedra for the conservation of energy. Natural isotopes add a width that doesn't depend on temperature. Widths here are full widths in THz, and a lifetime is τ = 1/(2π × width). These are the optical modes at Γ. The rule fails for a mode that is wider than its frequency, and overstates the isotopes' width in a flat branch. No separate long-range electric term is added to the phonons, so the splitting of longitudinal from transverse optical modes is missing at Γ and rough near it.

| Mode | THz | Width at 100 K | 300 K | 600 K | From isotopes | Lifetime at 300 K (ps) |
| --- | --- | --- | --- | --- | --- | --- |
| 4 | 0.69 | 0.0898 | 0.2778 | 0.5574 | 0.0000 | 0.573 |
| 5 | 0.74 | 0.0905 | 0.2776 | 0.5565 | 0.0000 | 0.573 |
| 6 | 0.83 | 0.1323 | 0.4052 | 0.8120 | 0.0000 | 0.393 |
| 7 | 0.87 | 0.0624 | 0.1936 | 0.3885 | 0.0000 | 0.822 |
| 8 | 0.90 | 0.0280 | 0.0883 | 0.1777 | 0.0000 | 1.80 |
| 9 | 0.98 | 0.0457 | 0.1435 | 0.2885 | 0.0000 | 1.11 |
| 10 | 1.04 | 0.1622 | 0.4944 | 0.9904 | 0.0000 | 0.322 |
| 11 | 1.07 | 0.0436 | 0.1359 | 0.2729 | 0.0000 | 1.17 |
| 12 | 1.13 | 0.0458 | 0.1440 | 0.2895 | 0.0000 | 1.11 |
| 13 | 1.14 | 0.0415 | 0.1322 | 0.2661 | 0.0000 | 1.20 |
| 14 | 1.24 | 0.0949 | 0.2907 | 0.5827 | 0.0000 | 0.548 |
| 15 | 1.28 | 0.0619 | 0.1922 | 0.3859 | 0.0000 | 0.828 |
| 16 | 1.34 | 0.0725 | 0.2246 | 0.4509 | 0.0000 | 0.709 |
| 17 | 1.36 | 0.0643 | 0.2003 | 0.4023 | 0.0000 | 0.794 |
| 18 | 1.42 | 0.0454 | 0.1428 | 0.2872 | 0.0000 | 1.11 |
| 19 | 1.44 | 0.0628 | 0.1942 | 0.3897 | 0.0000 | 0.820 |
| 20 | 1.47 | 0.0972 | 0.2985 | 0.5984 | 0.0000 | 0.533 |
| 21 | 1.52 | 0.0582 | 0.1824 | 0.3665 | 0.0000 | 0.873 |
| 22 | 1.55 | 0.0642 | 0.2022 | 0.4065 | 0.0000 | 0.787 |
| 23 | 1.59 | 0.0763 | 0.2349 | 0.4712 | 0.0000 | 0.677 |
| 24 | 1.63 | 0.0596 | 0.1852 | 0.3717 | 0.0000 | 0.860 |
| 25 | 1.65 | 0.0763 | 0.2375 | 0.4770 | 0.0000 | 0.670 |
| 26 | 1.67 | 0.0539 | 0.1717 | 0.3456 | 0.0000 | 0.927 |
| 27 | 1.72 | 0.0729 | 0.2257 | 0.4529 | 0.0000 | 0.705 |
| 28 | 1.78 | 0.1586 | 0.4884 | 0.9798 | 0.0000 | 0.326 |
| 29 | 1.79 | 0.0740 | 0.2317 | 0.4657 | 0.0000 | 0.687 |
| 30 | 1.88 | 0.0694 | 0.2198 | 0.4423 | 0.0000 | 0.724 |
| 31 | 1.93 | 0.1259 | 0.3985 | 0.8018 | 0.0000 | 0.399 |
| 32 | 1.96 | 0.0500 | 0.1606 | 0.3236 | 0.0000 | 0.991 |
| 33 | 2.01 | 0.0864 | 0.2714 | 0.5457 | 0.0000 | 0.586 |
| 34 | 2.02 | 0.0965 | 0.3046 | 0.6127 | 0.0000 | 0.522 |
| 35 | 2.08 | 0.0887 | 0.2781 | 0.5589 | 0.0000 | 0.572 |
| 36 | 2.09 | 0.0790 | 0.2516 | 0.5065 | 0.0000 | 0.633 |
| 37 | 2.12 | 0.0809 | 0.2619 | 0.5282 | 0.0000 | 0.608 |
| 38 | 2.19 | 0.0691 | 0.2220 | 0.4479 | 0.0000 | 0.717 |
| 39 | 2.22 | 0.0765 | 0.2441 | 0.4915 | 0.0000 | 0.652 |
| 40 | 2.27 | 0.0958 | 0.3014 | 0.6060 | 0.0000 | 0.528 |
| 41 | 2.34 | 0.0881 | 0.2772 | 0.5577 | 0.0000 | 0.574 |
| 42 | 2.36 | 0.1304 | 0.4082 | 0.8205 | 0.0000 | 0.390 |
| 43 | 2.39 | 0.0675 | 0.2157 | 0.4349 | 0.0000 | 0.738 |
| 44 | 2.44 | 0.0724 | 0.2315 | 0.4664 | 0.0000 | 0.688 |
| 45 | 2.50 | 0.0923 | 0.2847 | 0.5712 | 0.0000 | 0.559 |
| 46 | 2.59 | 0.1133 | 0.3526 | 0.7082 | 0.0000 | 0.451 |
| 47 | 2.62 | 0.1257 | 0.3878 | 0.7781 | 0.0000 | 0.410 |
| 48 | 2.75 | 0.1160 | 0.3617 | 0.7268 | 0.0000 | 0.440 |
| 49 | 2.80 | 0.1282 | 0.3995 | 0.8027 | 0.0000 | 0.398 |
| 50 | 2.84 | 0.1249 | 0.3884 | 0.7802 | 0.0000 | 0.410 |
| 51 | 2.87 | 0.1231 | 0.3940 | 0.7939 | 0.0000 | 0.404 |
| 52 | 2.96 | 0.1164 | 0.3542 | 0.7099 | 0.0000 | 0.449 |
| 53 | 3.00 | 0.1409 | 0.4292 | 0.8602 | 0.0000 | 0.371 |
| 54 | 3.04 | 0.1147 | 0.3510 | 0.7039 | 0.0000 | 0.453 |
| 55 | 3.08 | 0.1268 | 0.3885 | 0.7794 | 0.0000 | 0.410 |
| 56 | 3.10 | 0.1448 | 0.4414 | 0.8847 | 0.0000 | 0.361 |
| 57 | 3.13 | 0.1118 | 0.3409 | 0.6834 | 0.0000 | 0.467 |
| 58 | 3.22 | 0.0972 | 0.3035 | 0.6099 | 0.0000 | 0.524 |
| 59 | 3.28 | 0.0704 | 0.2177 | 0.4371 | 0.0000 | 0.731 |
| 60 | 3.46 | 0.1890 | 0.5885 | 1.1820 | 0.0000 | 0.270 |
| 61 | 3.49 | 0.1397 | 0.4266 | 0.8552 | 0.0000 | 0.373 |
| 62 | 3.52 | 0.1420 | 0.4359 | 0.8743 | 0.0000 | 0.365 |
| 63 | 3.56 | 0.1377 | 0.4175 | 0.8364 | 0.0000 | 0.381 |
| 64 | 3.70 | 0.0694 | 0.2096 | 0.4199 | 0.0000 | 0.759 |
| 65 | 3.84 | 0.1788 | 0.5377 | 1.0764 | 0.0000 | 0.296 |
| 66 | 3.89 | 0.1903 | 0.5705 | 1.1416 | 0.0000 | 0.279 |
| 67 | 3.92 | 0.1263 | 0.3772 | 0.7545 | 0.0000 | 0.422 |
| 68 | 3.92 | 0.0943 | 0.2814 | 0.5628 | 0.0000 | 0.566 |
| 69 | 4.11 | 0.1355 | 0.4028 | 0.8053 | 0.0000 | 0.395 |
| 70 | 4.26 | 0.1375 | 0.4082 | 0.8162 | 0.0000 | 0.390 |
| 71 | 4.34 | 0.1651 | 0.4857 | 0.9703 | 0.0000 | 0.328 |
| 72 | 4.46 | 0.2062 | 0.5947 | 1.1855 | 0.0000 | 0.268 |
| 73 | 4.58 | 0.2878 | 0.8285 | 1.6509 | 0.0000 | 0.192 |
| 74 | 4.76 | 0.2040 | 0.5962 | 1.1911 | 0.0000 | 0.267 |
| 75 | 4.90 | 0.1634 | 0.4652 | 0.9262 | 0.0000 | 0.342 |
| 76 | 4.95 | 0.1975 | 0.5716 | 1.1409 | 0.0000 | 0.278 |
| 77 | 4.98 | 0.1804 | 0.5044 | 1.0019 | 0.0000 | 0.316 |
| 78 | 5.00 | 0.1489 | 0.4230 | 0.8422 | 0.0000 | 0.376 |
| 79 | 5.08 | 0.2076 | 0.5859 | 1.1656 | 0.0000 | 0.272 |
| 80 | 5.33 | 0.1580 | 0.4544 | 0.9070 | 0.0000 | 0.350 |
| 81 | 5.41 | 0.2300 | 0.6416 | 1.2751 | 0.0000 | 0.248 |
| 82 | 5.72 | 0.1746 | 0.4989 | 0.9961 | 0.0000 | 0.319 |
| 83 | 5.74 | 0.1214 | 0.3521 | 0.7038 | 0.0000 | 0.452 |
| 84 | 5.80 | 0.0888 | 0.2671 | 0.5374 | 0.0000 | 0.596 |
| 85 | 5.87 | 0.1938 | 0.5625 | 1.1271 | 0.0000 | 0.283 |
| 86 | 5.97 | 0.2353 | 0.6559 | 1.3055 | 0.0000 | 0.243 |
| 87 | 6.45 | 0.1342 | 0.3770 | 0.7512 | 0.0000 | 0.422 |
| 88 | 6.55 | 0.0606 | 0.1699 | 0.3378 | 0.0000 | 0.937 |
| 89 | 6.63 | 0.0434 | 0.1234 | 0.2460 | 0.0000 | 1.29 |
| 90 | 6.73 | 0.0965 | 0.2856 | 0.5748 | 0.0000 | 0.557 |
| 91 | 6.80 | 0.0777 | 0.2205 | 0.4404 | 0.0000 | 0.722 |
| 92 | 6.89 | 0.0519 | 0.1480 | 0.2953 | 0.0000 | 1.08 |
| 93 | 7.32 | 0.0798 | 0.2215 | 0.4410 | 0.0000 | 0.719 |
| 94 | 7.43 | 0.0716 | 0.1972 | 0.3925 | 0.0000 | 0.807 |
| 95 | 7.68 | 0.0552 | 0.1533 | 0.3051 | 0.0000 | 1.04 |
| 96 | 7.91 | 0.0828 | 0.2282 | 0.4545 | 0.0000 | 0.697 |
| 97 | 10.22 | 0.1247 | 0.3156 | 0.6207 | 0.0000 | 0.504 |
| 98 | 10.46 | 0.1030 | 0.3075 | 0.6169 | 0.0000 | 0.518 |
| 99 | 11.60 | 0.0610 | 0.1887 | 0.3813 | 0.0000 | 0.844 |
| 100 | 11.61 | 0.1384 | 0.3430 | 0.6712 | 0.0000 | 0.464 |
| 101 | 11.68 | 0.0526 | 0.1797 | 0.3678 | 0.0000 | 0.886 |
| 102 | 11.79 | 0.0526 | 0.1812 | 0.3708 | 0.0000 | 0.878 |
| 103 | 11.85 | 0.0716 | 0.1963 | 0.3904 | 0.0000 | 0.811 |
| 104 | 11.87 | 0.0659 | 0.2022 | 0.4079 | 0.0000 | 0.787 |
| 105 | 11.90 | 0.0733 | 0.1974 | 0.3909 | 0.0000 | 0.806 |
| 106 | 11.96 | 0.0574 | 0.1799 | 0.3634 | 0.0000 | 0.885 |
| 107 | 12.14 | 0.0555 | 0.1758 | 0.3553 | 0.0000 | 0.905 |
| 108 | 12.27 | 0.0441 | 0.1369 | 0.2757 | 0.0000 | 1.16 |
| 109 | 12.52 | 0.0537 | 0.1561 | 0.3118 | 0.0000 | 1.02 |
| 110 | 12.62 | 0.0474 | 0.1376 | 0.2748 | 0.0000 | 1.16 |
| 111 | 12.69 | 0.0403 | 0.1146 | 0.2283 | 0.0000 | 1.39 |
| 112 | 12.80 | 0.0399 | 0.1129 | 0.2246 | 0.0000 | 1.41 |
| 113 | 12.87 | 0.0580 | 0.1653 | 0.3292 | 0.0000 | 0.963 |
| 114 | 13.08 | 0.0722 | 0.1954 | 0.3864 | 0.0000 | 0.815 |
| 115 | 13.42 | 0.0691 | 0.1746 | 0.3419 | 0.0000 | 0.911 |
| 116 | 13.52 | 0.0785 | 0.1926 | 0.3756 | 0.0000 | 0.826 |
| 117 | 13.70 | 0.0657 | 0.1629 | 0.3176 | 0.0000 | 0.977 |
| 118 | 13.99 | 0.0809 | 0.1971 | 0.3829 | 0.0000 | 0.808 |
| 119 | 14.13 | 0.1398 | 0.3272 | 0.6315 | 0.0000 | 0.486 |
| 120 | 14.94 | 0.1933 | 0.4320 | 0.8275 | 0.0000 | 0.368 |

Over the whole mesh at 300 K, with the branches numbered by frequency and the means weighted by heat capacity:

| Branch | Mean THz | Heat capacity (kJ/(m³ K)) | Mean speed (km/s) | Mean width (THz) | Particle conductivity (mW/(m K)) |
| --- | --- | --- | --- | --- | --- |
| 1 | 0.36 | 13.2 | 0.981 | 0.0981 | 12.6 |
| 2 | 0.48 | 13.2 | 0.784 | 0.1364 | 8.8 |
| 3 | 0.59 | 13.2 | 0.566 | 0.1972 | 7.1 |
| 4 | 0.67 | 13.4 | 0.432 | 0.2201 | 1.2 |
| 5 | 0.73 | 13.4 | 0.346 | 0.2032 | 0.6 |
| 6 | 0.80 | 13.4 | 0.394 | 0.1599 | 1.2 |
| 7 | 0.85 | 13.4 | 0.389 | 0.1525 | 1.0 |
| 8 | 0.92 | 13.4 | 0.360 | 0.1541 | 0.8 |
| 9 | 0.98 | 13.4 | 0.396 | 0.1894 | 0.8 |
| 10 | 1.05 | 13.4 | 0.263 | 0.2768 | 0.3 |
| 11 | 1.10 | 13.4 | 0.329 | 0.2293 | 0.5 |
| 12 | 1.15 | 13.3 | 0.283 | 0.2138 | 0.4 |
| 13 | 1.20 | 13.3 | 0.233 | 0.2320 | 0.2 |
| 14 | 1.24 | 13.3 | 0.268 | 0.2620 | 0.3 |
| 15 | 1.29 | 13.3 | 0.260 | 0.3080 | 0.2 |
| 16 | 1.34 | 13.3 | 0.300 | 0.2723 | 0.3 |
| 17 | 1.38 | 13.3 | 0.265 | 0.2603 | 0.2 |
| 18 | 1.42 | 13.3 | 0.231 | 0.2207 | 0.2 |
| 19 | 1.46 | 13.3 | 0.202 | 0.2192 | 0.2 |
| 20 | 1.50 | 13.3 | 0.222 | 0.2222 | 0.2 |
| 21 | 1.54 | 13.3 | 0.206 | 0.2012 | 0.2 |
| 22 | 1.57 | 13.3 | 0.191 | 0.1966 | 0.2 |
| 23 | 1.61 | 13.3 | 0.193 | 0.2050 | 0.2 |
| 24 | 1.64 | 13.3 | 0.199 | 0.1946 | 0.2 |
| 25 | 1.68 | 13.3 | 0.196 | 0.2119 | 0.2 |
| 26 | 1.71 | 13.3 | 0.226 | 0.2155 | 0.2 |
| 27 | 1.75 | 13.3 | 0.270 | 0.2289 | 0.3 |
| 28 | 1.80 | 13.3 | 0.244 | 0.2263 | 0.2 |
| 29 | 1.84 | 13.3 | 0.215 | 0.2372 | 0.2 |
| 30 | 1.89 | 13.3 | 0.191 | 0.2544 | 0.1 |
| 31 | 1.93 | 13.3 | 0.238 | 0.2719 | 0.2 |
| 32 | 1.98 | 13.3 | 0.204 | 0.2995 | 0.1 |
| 33 | 2.03 | 13.3 | 0.174 | 0.3147 | 0.1 |
| 34 | 2.06 | 13.3 | 0.183 | 0.2916 | 0.1 |
| 35 | 2.09 | 13.3 | 0.186 | 0.2885 | 0.1 |
| 36 | 2.14 | 13.3 | 0.175 | 0.2942 | 0.1 |
| 37 | 2.17 | 13.3 | 0.170 | 0.2691 | 0.1 |
| 38 | 2.21 | 13.2 | 0.159 | 0.2641 | 0.1 |
| 39 | 2.25 | 13.2 | 0.170 | 0.2523 | 0.1 |
| 40 | 2.29 | 13.2 | 0.156 | 0.2675 | 0.1 |
| 41 | 2.32 | 13.2 | 0.139 | 0.2856 | 0.1 |
| 42 | 2.36 | 13.2 | 0.144 | 0.2751 | 0.1 |
| 43 | 2.40 | 13.2 | 0.119 | 0.2487 | 0.0 |
| 44 | 2.43 | 13.2 | 0.108 | 0.2547 | 0.0 |
| 45 | 2.46 | 13.2 | 0.110 | 0.2971 | 0.0 |
| 46 | 2.53 | 13.2 | 0.202 | 0.3494 | 0.1 |
| 47 | 2.60 | 13.2 | 0.100 | 0.3496 | 0.0 |
| 48 | 2.74 | 13.2 | 0.128 | 0.3660 | 0.0 |
| 49 | 2.79 | 13.2 | 0.142 | 0.3869 | 0.0 |
| 50 | 2.83 | 13.2 | 0.098 | 0.3682 | 0.0 |
| 51 | 2.87 | 13.2 | 0.078 | 0.3723 | 0.0 |
| 52 | 2.94 | 13.1 | 0.094 | 0.4043 | 0.0 |
| 53 | 2.98 | 13.1 | 0.128 | 0.4452 | 0.0 |
| 54 | 3.02 | 13.1 | 0.104 | 0.3881 | 0.0 |
| 55 | 3.05 | 13.1 | 0.112 | 0.3394 | 0.0 |
| 56 | 3.09 | 13.1 | 0.086 | 0.3423 | 0.0 |
| 57 | 3.13 | 13.1 | 0.077 | 0.3333 | 0.0 |
| 58 | 3.19 | 13.1 | 0.116 | 0.2785 | 0.0 |
| 59 | 3.25 | 13.1 | 0.120 | 0.2861 | 0.0 |
| 60 | 3.45 | 13.1 | 0.086 | 0.4947 | 0.0 |
| 61 | 3.49 | 13.0 | 0.110 | 0.4953 | 0.0 |
| 62 | 3.54 | 13.0 | 0.084 | 0.5058 | 0.0 |
| 63 | 3.57 | 13.0 | 0.067 | 0.4039 | 0.0 |
| 64 | 3.67 | 13.0 | 0.160 | 0.2052 | 0.1 |
| 65 | 3.83 | 13.0 | 0.124 | 0.5348 | 0.0 |
| 66 | 3.88 | 13.0 | 0.111 | 0.4238 | 0.0 |
| 67 | 3.93 | 13.0 | 0.083 | 0.3363 | 0.0 |
| 68 | 3.97 | 12.9 | 0.126 | 0.5283 | 0.0 |
| 69 | 4.13 | 12.9 | 0.099 | 0.4066 | 0.0 |
| 70 | 4.27 | 12.9 | 0.073 | 0.4062 | 0.0 |
| 71 | 4.34 | 12.9 | 0.072 | 0.5012 | 0.0 |
| 72 | 4.45 | 12.8 | 0.087 | 0.5805 | 0.0 |
| 73 | 4.59 | 12.8 | 0.238 | 0.8044 | 0.1 |
| 74 | 4.81 | 12.7 | 0.130 | 0.5147 | 0.0 |
| 75 | 4.89 | 12.7 | 0.067 | 0.4427 | 0.0 |
| 76 | 4.97 | 12.7 | 0.088 | 0.4583 | 0.0 |
| 77 | 5.04 | 12.7 | 0.219 | 0.4869 | 0.1 |
| 78 | 5.08 | 12.7 | 0.249 | 0.5558 | 0.1 |
| 79 | 5.17 | 12.6 | 0.311 | 0.4924 | 0.2 |
| 80 | 5.32 | 12.6 | 0.108 | 0.4691 | 0.0 |
| 81 | 5.44 | 12.6 | 0.177 | 0.5723 | 0.0 |
| 82 | 5.62 | 12.5 | 0.260 | 0.5669 | 0.1 |
| 83 | 5.72 | 12.5 | 0.140 | 0.4106 | 0.0 |
| 84 | 5.78 | 12.5 | 0.176 | 0.3956 | 0.1 |
| 85 | 5.84 | 12.5 | 0.229 | 0.4157 | 0.1 |
| 86 | 5.94 | 12.4 | 0.224 | 0.4377 | 0.1 |
| 87 | 6.37 | 12.3 | 0.181 | 0.3209 | 0.1 |
| 88 | 6.57 | 12.2 | 0.073 | 0.1875 | 0.0 |
| 89 | 6.64 | 12.2 | 0.165 | 0.1749 | 0.1 |
| 90 | 6.74 | 12.2 | 0.268 | 0.1868 | 0.3 |
| 91 | 6.85 | 12.1 | 0.222 | 0.1846 | 0.2 |
| 92 | 6.93 | 12.1 | 0.267 | 0.2102 | 0.3 |
| 93 | 7.34 | 12.0 | 0.105 | 0.1867 | 0.0 |
| 94 | 7.48 | 11.9 | 0.204 | 0.1869 | 0.2 |
| 95 | 7.66 | 11.8 | 0.090 | 0.1624 | 0.0 |
| 96 | 7.92 | 11.7 | 0.047 | 0.2282 | 0.0 |
| 97 | 10.15 | 10.8 | 0.207 | 0.3037 | 0.1 |
| 98 | 10.44 | 10.7 | 0.249 | 0.2615 | 0.2 |
| 99 | 11.56 | 10.1 | 0.160 | 0.3808 | 0.0 |
| 100 | 11.63 | 10.1 | 0.222 | 0.2361 | 0.2 |
| 101 | 11.68 | 10.1 | 0.262 | 0.2118 | 0.2 |
| 102 | 11.73 | 10.1 | 0.257 | 0.1863 | 0.3 |
| 103 | 11.79 | 10.0 | 0.227 | 0.1996 | 0.2 |
| 104 | 11.87 | 10.0 | 0.363 | 0.1963 | 0.5 |
| 105 | 11.93 | 10.0 | 0.345 | 0.1783 | 0.4 |
| 106 | 12.09 | 9.9 | 0.216 | 0.1625 | 0.2 |
| 107 | 12.29 | 9.8 | 0.489 | 0.1851 | 0.9 |
| 108 | 12.42 | 9.7 | 0.587 | 0.1693 | 1.4 |
| 109 | 12.56 | 9.7 | 0.424 | 0.1448 | 0.9 |
| 110 | 12.72 | 9.6 | 0.267 | 0.1229 | 0.3 |
| 111 | 12.79 | 9.6 | 0.280 | 0.1448 | 0.3 |
| 112 | 12.93 | 9.5 | 0.497 | 0.1419 | 1.2 |
| 113 | 13.08 | 9.4 | 0.603 | 0.1870 | 1.2 |
| 114 | 13.27 | 9.3 | 0.765 | 0.2166 | 1.5 |
| 115 | 13.50 | 9.2 | 0.522 | 0.1959 | 0.9 |
| 116 | 13.61 | 9.2 | 0.509 | 0.1799 | 0.8 |
| 117 | 13.83 | 9.0 | 0.436 | 0.1957 | 0.5 |
| 118 | 13.99 | 9.0 | 0.267 | 0.2403 | 0.2 |
| 119 | 14.12 | 8.9 | 0.703 | 0.2387 | 1.5 |
| 120 | 14.64 | 8.6 | 1.436 | 0.3897 | 2.7 |

The heat capacity comes to 1.48 MJ/(m³ K), and the last column to 0.0599 W/(m K). The mean mode moves at 0.23 km/s and has a width of 0.30 THz, against a mean spacing between branches of 15.09/120 = 0.13 THz. Weighted by the particle conductivity, the median speed is 1.01 km/s, the median lifetime 1.2 ps and the median mean free path 0.98 nm.

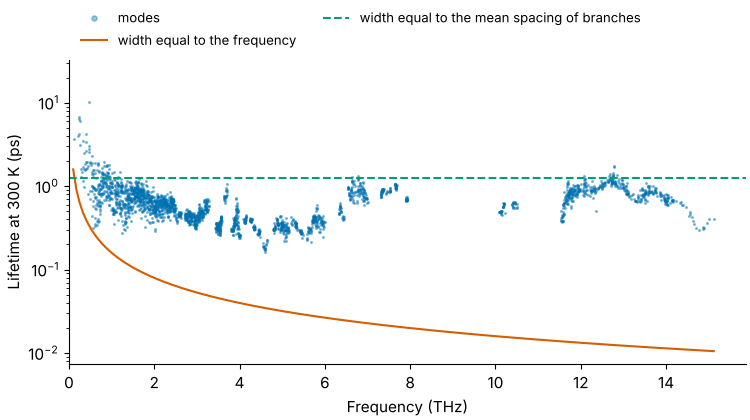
The lifetimes at 300 K of 2,500 modes of S3, picked at random from the mesh's distinct wave vectors. Modes below the dashed line overlap their neighbours, as do some above it where branches crowd. Below the solid line a mode would hardly oscillate, and none of those drawn lies there.

#### The conductivity

Conductivities are in W/(m K). x, y and z are the Cartesian axes in which the conventional cell's unit vectors are a = (1.000, −0.012, 0.015), b = (0.072, 0.997, 0.008), c = (0.187, 0.165, 0.968).

| T (K) | xx | yy | zz | yz | xz | xy | Mean as particles | Mean between branches | Mean in total | Width ÷ frequency, capped at 100%, mean by heat capacity |
| --- | --- | --- | --- | --- | --- | --- | --- | --- | --- | --- |
| 50 | 0.330 | 0.332 | 0.379 | −0.071 | −0.007 | −0.014 | 0.268 | 0.079 | 0.347 | 2.4% |
| 100 | 0.258 | 0.262 | 0.258 | −0.034 | −0.006 | −0.008 | 0.134 | 0.125 | 0.259 | 4.4% |
| 150 | 0.258 | 0.260 | 0.230 | −0.022 | −0.005 | −0.005 | 0.099 | 0.151 | 0.249 | 6.2% |
| 200 | 0.264 | 0.265 | 0.220 | −0.016 | −0.004 | −0.003 | 0.081 | 0.169 | 0.250 | 7.9% |
| 300 | 0.272 | 0.273 | 0.213 | −0.009 | −0.002 | −0.001 | 0.060 | 0.193 | 0.253 | 11.3% |
| 400 | 0.276 | 0.278 | 0.211 | −0.004 | −0.001 | 0.001 | 0.047 | 0.208 | 0.255 | 14.7% |
| 500 | 0.279 | 0.282 | 0.211 | −0.001 | 0.000 | 0.001 | 0.039 | 0.219 | 0.257 | 18.2% |
| 600 | 0.282 | 0.285 | 0.212 | 0.001 | 0.001 | 0.002 | 0.033 | 0.227 | 0.260 | 21.6% |
| 750 | 0.285 | 0.290 | 0.213 | 0.004 | 0.002 | 0.002 | 0.026 | 0.236 | 0.263 | 26.7% |
| 900 | 0.289 | 0.294 | 0.215 | 0.007 | 0.003 | 0.002 | 0.022 | 0.243 | 0.266 | 31.7% |

At 300 K the principal values are 0.212, 0.272 and 0.274, and the terms between branches give 76% of the mean. From 300 to 600 K the mean goes as T to the power 0.04, where particles with a classical heat capacity would give −1. The value at 50 K hangs on few modes, and is the least sure.

With the heat capacity C, the mean conductivity gives the diffusivity κ/C, which sets how fast a change of temperature spreads, and the effusivity √(κC), which sets how much heat a surface takes up.

| T (K) | κ (W/(m K)) | C (MJ/(m³ K)) | Diffusivity (mm²/s) | Effusivity (W √s/(m² K)) |
| --- | --- | --- | --- | --- |
| 100 | 0.259 | 1.06 | 0.245 | 520 |
| 300 | 0.253 | 1.48 | 0.171 | 610 |
| 600 | 0.260 | 1.57 | 0.165 | 640 |

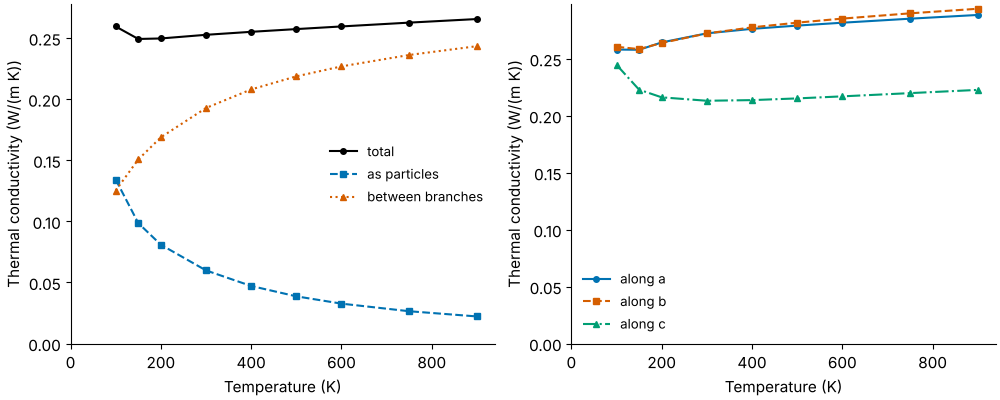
The lattice's thermal conductivity of S3, from the first run (on a mesh, with Lorentzian lines), as the mean over directions with its two parts (left), and in total along the conventional cell's axes (right).

#### Which phonons carry it

| Frequency (THz) | Particle conductivity at 300 K (mW/(m K)) |
| --- | --- |
| 0.00 to 0.76 | 30.3 |
| 0.76 to 1.51 | 6.9 |
| 1.51 to 2.27 | 2.9 |
| 2.27 to 3.02 | 0.6 |
| 3.02 to 3.78 | 0.3 |
| 3.78 to 4.54 | 0.1 |
| 4.54 to 5.29 | 0.4 |
| 5.29 to 6.05 | 0.4 |
| 6.05 to 6.80 | 0.6 |
| 6.80 to 7.56 | 0.7 |
| 7.56 to 8.32 | 0.0 |
| 8.32 to 9.07 | 0.0 |
| 9.07 to 9.83 | 0.0 |
| 9.83 to 10.58 | 0.2 |
| 10.58 to 11.34 | 0.0 |
| 11.34 to 12.10 | 1.9 |
| 12.10 to 12.85 | 4.0 |
| 12.85 to 13.61 | 5.0 |
| 13.61 to 14.36 | 2.9 |
| 14.36 to 15.12 | 2.6 |

| Mean free path up to (nm) | Share of the particle conductivity |
| --- | --- |
| 0.060 | 1.0% |
| 0.12 | 4.1% |
| 0.24 | 11.7% |
| 0.48 | 25.4% |
| 0.96 | 49.4% |
| 1.9 | 60.9% |
| 3.9 | 72.9% |
| 7.7 | 85.4% |
| 15 | 93.9% |

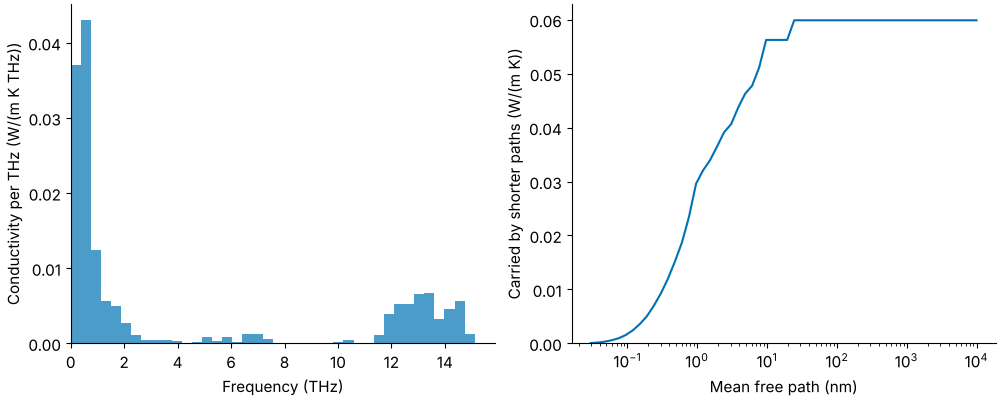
Which phonons of S3 carry the particle part of the conductivity at 300 K, by frequency (left) and accumulated over mean free path (right). Half of it comes from under 0.7 THz, and half from paths shorter than 0.98 nm.

Walls a distance L apart add a rate of about v/L to each mode. This is the mean conductivity with them, taking the terms between branches as unchanged, beside that of an isotopically pure crystal.

| T (K) | Large crystal | L = 10 nm | L = 30 nm | L = 100 nm | L = 1,000 nm | No isotopes |
| --- | --- | --- | --- | --- | --- | --- |
| 100 | 0.259 | 0.203 | 0.227 | 0.245 | 0.258 | 0.259 |
| 300 | 0.253 | 0.241 | 0.247 | 0.251 | 0.252 | 0.253 |
| 600 | 0.260 | 0.256 | 0.258 | 0.259 | 0.259 | 0.260 |

#### Convergence

At 300 K, as means over directions in W/(m K):

| Run | Wave vectors | Range of the constants (Å) | As particles | Between branches | Total |
| --- | --- | --- | --- | --- | --- |
| Main | 100 | 6.32 | 0.060 | 0.193 | 0.253 |
| Coarser mesh | 48 | 6.32 | 0.049 | 0.196 | 0.245 |
| Coarser mesh and shorter range | 48 | 5.18 | 0.068 | 0.192 | 0.260 |

The runs' differences give an error bar on the mean at 300 K. Where the finer mesh gives more, what a mesh misses is taken to go as its spacing.

| Source | Arithmetic | Change (W/(m K)) |
| --- | --- | --- |
| Mesh, carried on to an endless one | (0.253 − 0.245)/(∛(100/48) − 1) | 0.029 |
| Range of the constants | 0.260 − 0.245 | 0.015 |

The root of the sum of their squares is 0.033 W/(m K).

A finite mesh misses the longest sound waves, and relaxation times treat collisions that keep the crystal momentum as if they resisted the flow. Both tend to make the value too low, and leaving out four-phonon scattering and defects makes it too high.

### The polymorph's values

At 300 K the mean is 0.25 ± 0.03 W/(m K). That bar is the mean's alone, and covers the mesh and the range of the third-order constants, but those constants weren't tested against DFT for S3. It doesn't cover the harmonic supercell's size, four-phonon scattering, the shift of frequencies with temperature or defects, which may matter more.

At 300 K S3 conducts 0.272, 0.272 and 0.213 W/(m K) along its conventional axes a, b and c. Half of its particle part comes from mean free paths under 0.98 nm, and grains of 30 nm would bring the mean down to 0.247 W/(m K).

In S3 the modes' widths at 300 K average 11% of their frequencies, counting none as over 100%, and modes wider than their frequency hold 0.0% of the heat capacity. The theory takes the widths to be small, so the value is far rougher than its bar. For these phonons DFT's structure of S3 was relaxed afresh in PET-MAD, which changed it by 4.6% in volume and up to 0.80 Å in an atom's place. The phonons are those of the result, which can differ from the search's structure too. With the force constants interpolated between the supercell's own wave vectors, S3 has imaginary modes down to 0.08i THz, which are left out of any sum that meets them. At q = (0, 1/8, 1/8) in the conventional cell's reciprocal axes, interpolation gives 0.08i THz, and a supercell that holds that wave vector gives 0.14 THz. So that mode is an artefact of the interpolation. In S3 54% of the rms force at 600 K isn't harmonic, so its values at that temperature and above are rough. For Cs in S3 42% of the rms force isn't harmonic at 300 K, so that element's motion is rough from there. No separate long-range electric term is added to the phonons, so the splitting of longitudinal from transverse optical modes is missing at Γ and rough near it. The values are for a perfect crystal, and assume that the phase survives at each temperature.

The terms between branches here have Lorentzian lines, which overstate the pairs of modes that lie far apart in frequency. A rough test took the modes as damped oscillators instead, with 16 wave vectors, a small supercell and the widths found before. At 300 K it lowers the mean conductivity of S3 by 10%, or 11% in the worst direction. So the values with Lorentzians are probably too high by about that much, which their bars don't cover.

## Powder patterns and thermal motion of polymorph S3

DFT here is VASP in r²SCAN+rVV10.

The potential here is PET-MAD (pet-mad-s v1.6.0), an open one that learned r²SCAN and covers these elements. It has no spin–orbit coupling, and no bar covers that. Po is given a mass of 208.98, and the heat and damage of radioactive decay are left out.

A powder pattern is how a laboratory would recognise the phase. The lines' places follow from the cell by Bragg's law, λ = 2d sin θ, and their strengths from the structure factor F = Σ f·exp(−2π² g·U·g)·exp(2πi g·r), summed over the atoms. Here g is the reciprocal vector of length 1/d, r an atom's place, U its tensor of mean square displacements, and f its scattering strength. For X-rays f starts at the atomic number and falls with sin θ/λ, and for neutrons it's a fixed length, which doesn't grow with the atomic number. Both come from standard tables for neutral, natural atoms. The wavelength is set to λ = 1.5406 Å (copper Kα₁) throughout.

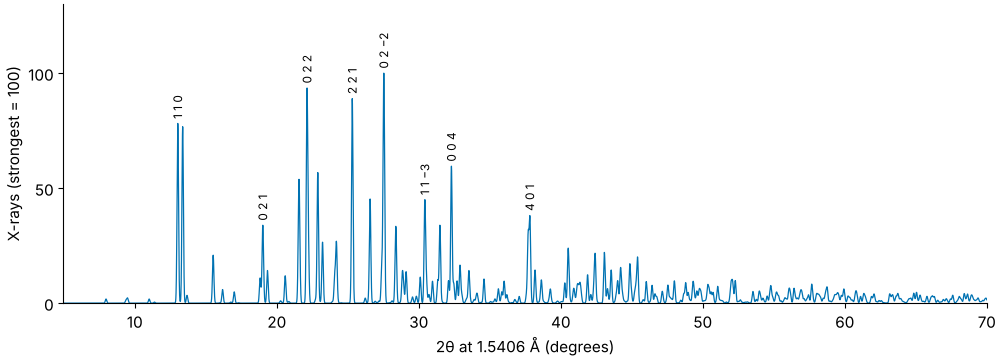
The calculated powder pattern of S3, for X-rays. Lines are given a full width of 0.12°, and some strong peaks are labelled, in the conventional cell of S3, by the reflection that adds the most at their top.

### Polymorph S3

DFT's static cell, in P1, has a = 9.437, b = 9.500 and c = 11.408 Å, with α = 79.3°, β = 79.3° and γ = 85.2°. The thermal strain comes from PET-MAD's phonons in twelve strained cells. To first order it is the elastic compliance times Σ E·γ/V, where E is a mode's energy with its zero-point part, γ its Grüneisen tensor and V the volume. At 300 K that gives 1.23%, 0.75% and 0.72% along a, b and c. The cell then has a = 9.558, b = 9.570 and c = 11.496 Å, with α = 77.0°, β = 80.7° and γ = 85.2°, which is 2.4% larger in volume. The fractional coordinates are left as DFT's.

#### Thermal motion

An atom of mass m has U = Σ E·e·e*/(m·ω²), averaged over the mesh's wave vectors and summed over the branches, where E is a mode's energy with its zero-point part and e the atom's part of its eigenvector. These come from PET-MAD's harmonic phonons, on a mesh of 8×8×6. A finite mesh misses a little of the longest waves' motion. At 300 K the distinct sites have the following, in Å², with B = 8π²U for the mean.

| Element and Wyckoff letter | x | y | z | Least U | Middle | Greatest | Mean U | B |
| --- | --- | --- | --- | --- | --- | --- | --- | --- |
| F a | 0.0336 | 0.2477 | 0.5681 | 0.0254 | 0.0429 | 0.0459 | 0.0381 | 3.01 |
| F a | 0.7578 | 0.4826 | 0.8913 | 0.0244 | 0.0373 | 0.0466 | 0.0361 | 2.85 |
| F a | 0.0373 | 0.8145 | 0.5424 | 0.0244 | 0.0497 | 0.0584 | 0.0441 | 3.48 |
| F a | 0.1916 | 0.4505 | 0.9218 | 0.0231 | 0.0503 | 0.0579 | 0.0438 | 3.46 |
| F a | 0.3430 | 0.5478 | 0.5329 | 0.0235 | 0.0484 | 0.0585 | 0.0435 | 3.43 |
| F a | 0.9624 | 0.6657 | 0.9359 | 0.0234 | 0.0494 | 0.0520 | 0.0416 | 3.28 |
| F a | 0.7631 | 0.5324 | 0.5922 | 0.0245 | 0.0310 | 0.0475 | 0.0343 | 2.71 |
| F a | 0.9998 | 0.2441 | 0.8723 | 0.0238 | 0.0342 | 0.0503 | 0.0361 | 2.85 |
| F a | 0.5058 | 0.5119 | 0.2696 | 0.0331 | 0.0478 | 0.1003 | 0.0604 | 4.77 |
| F a | 0.7940 | 0.4890 | 0.3683 | 0.0256 | 0.0347 | 0.0937 | 0.0513 | 4.05 |
| F a | 0.5012 | 0.4864 | 0.7045 | 0.0262 | 0.0370 | 0.0410 | 0.0347 | 2.74 |
| F a | 0.0181 | 0.5120 | 0.7573 | 0.0261 | 0.0386 | 0.0428 | 0.0358 | 2.83 |
| F a | 0.5447 | 0.7470 | 0.5695 | 0.0222 | 0.0414 | 0.0466 | 0.0367 | 2.90 |
| F a | 0.2458 | 0.9672 | 0.9072 | 0.0242 | 0.0472 | 0.0541 | 0.0418 | 3.30 |
| F a | 0.5701 | 0.3123 | 0.5411 | 0.0221 | 0.0446 | 0.0574 | 0.0414 | 3.26 |
| F a | 0.6817 | 0.9555 | 0.9304 | 0.0252 | 0.0433 | 0.0492 | 0.0392 | 3.10 |
| F a | 0.8257 | 0.0551 | 0.5440 | 0.0243 | 0.0437 | 0.0501 | 0.0394 | 3.11 |
| F a | 0.4450 | 0.1709 | 0.9332 | 0.0250 | 0.0435 | 0.0494 | 0.0393 | 3.10 |
| F a | 0.2634 | 0.0314 | 0.5586 | 0.0237 | 0.0478 | 0.0520 | 0.0412 | 3.25 |
| F a | 0.4582 | 0.7307 | 0.9184 | 0.0258 | 0.0478 | 0.0516 | 0.0417 | 3.30 |
| F a | 0.7867 | 0.2510 | 0.0686 | 0.0231 | 0.0480 | 0.0548 | 0.0420 | 3.31 |
| F a | 0.6892 | 0.9330 | 0.2284 | 0.0361 | 0.0439 | 0.0900 | 0.0567 | 4.47 |
| F a | 0.0037 | 0.9902 | 0.7081 | 0.0273 | 0.0370 | 0.0459 | 0.0367 | 2.90 |
| F a | 0.5029 | 0.9923 | 0.7677 | 0.0260 | 0.0340 | 0.0465 | 0.0355 | 2.80 |
| Cs a | 0.2492 | 0.7397 | 0.7387 | 0.0273 | 0.0286 | 0.0316 | 0.0292 | 2.31 |
| Cs a | 0.7619 | 0.7641 | 0.7357 | 0.0251 | 0.0284 | 0.0309 | 0.0281 | 2.22 |
| Cs a | 0.0650 | 0.5459 | 0.4529 | 0.0208 | 0.0313 | 0.0563 | 0.0361 | 2.85 |
| Cs a | 0.9418 | 0.9569 | 0.0286 | 0.0231 | 0.0264 | 0.0472 | 0.0322 | 2.55 |
| Cs a | 0.7453 | 0.2342 | 0.7513 | 0.0273 | 0.0289 | 0.0315 | 0.0293 | 2.31 |
| Cs a | 0.2816 | 0.2567 | 0.7192 | 0.0268 | 0.0289 | 0.0308 | 0.0289 | 2.28 |
| Cs a | 0.5626 | 0.0460 | 0.4476 | 0.0206 | 0.0291 | 0.0480 | 0.0326 | 2.57 |
| Cs a | 0.4632 | 0.4292 | 0.0354 | 0.0224 | 0.0368 | 0.0486 | 0.0359 | 2.84 |
| Po a | 0.7947 | 0.3516 | 0.2306 | 0.0206 | 0.0245 | 0.0284 | 0.0245 | 1.93 |
| Po a | 0.0885 | 0.2220 | 0.2325 | 0.0254 | 0.0283 | 0.0449 | 0.0328 | 2.59 |
| Po a | 0.9637 | 0.4403 | 0.9416 | 0.0209 | 0.0227 | 0.0256 | 0.0231 | 1.82 |
| Po a | 0.2906 | 0.9003 | 0.2425 | 0.0254 | 0.0297 | 0.0465 | 0.0339 | 2.67 |
| Po a | 0.5756 | 0.7413 | 0.2348 | 0.0205 | 0.0279 | 0.0412 | 0.0299 | 2.36 |
| Po a | 0.5717 | 0.5399 | 0.5197 | 0.0203 | 0.0216 | 0.0257 | 0.0225 | 1.78 |
| Po a | 0.4515 | 0.9439 | 0.9573 | 0.0223 | 0.0241 | 0.0245 | 0.0236 | 1.87 |
| Po a | 0.0516 | 0.0424 | 0.5194 | 0.0212 | 0.0234 | 0.0259 | 0.0235 | 1.85 |

| T (K) | Mean U of F | Mean U of Cs | Mean U of Po |
| --- | --- | --- | --- |
| 0 | 0.0064 | 0.0025 | 0.0017 |
| 100 | 0.0153 | 0.0108 | 0.0091 |
| 200 | 0.0281 | 0.0211 | 0.0179 |
| 300 | 0.0413 | 0.0315 | 0.0267 |
| 400 | 0.0547 | 0.0420 | 0.0356 |
| 600 | 0.0816 | 0.0629 | 0.0534 |
| 900 | 0.1221 | 0.0944 | 0.0800 |

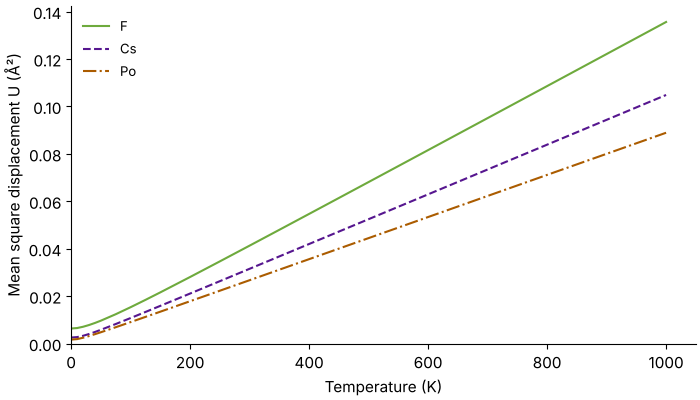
The harmonic mean square displacement along one direction in S3, averaged over directions and over each element's atoms. What remains at 0 K is zero-point motion.

#### The strongest X-ray line, worked through

For 2 2 1, d = 3.5156 Å, so 2θ = 25.31° and sin θ/λ = 0.1422 per Å. Each element's sum is over its atoms in the calculated cell of 40, and holds their phases and thermal factors.

| Element | f (electrons) | Sum, real part | Imaginary part |
| --- | --- | --- | --- |
| F | 7.69 | 0.385 | 11.187 |
| Cs | 47.82 | −0.022 | −7.117 |
| Po | 75.79 | −0.721 | −6.045 |

Adding f times each sum gives |F| = 714.4 electrons. The line's strength is |F|² times the number of equivalent reflections, 2, times the Lorentz and polarisation factor (1 + cos²2θ)/(sin²θ·cos θ) = 38.8.

#### Lines

From 2θ = 3.1° to 70°, 274 distinct reflections reach 1% of the strongest for X-rays. These are the 150 strongest. Reflections that overlap are listed apart.

| h k l | d (Å) | 2θ (°) | Equivalents | X-ray F (electrons) | X-ray strength (strongest = 100) |
| --- | --- | --- | --- | --- | --- |
| 1 1 0 | 6.7906 | 13.03 | 2 | 338.5 | 88.2 |
| 1 1 1 | 6.6167 | 13.37 | 2 | 344.3 | 86.6 |
| 1 −1 0 | 6.4680 | 13.68 | 2 | 68.5 | 3.3 |
| −1 1 1 | 5.7052 | 15.52 | 2 | 208.9 | 23.5 |
| 1 −1 1 | 5.4736 | 16.18 | 2 | 116.2 | 6.7 |
| 1 1 −1 | 5.2111 | 17.00 | 2 | 111.3 | 5.5 |
| 2 0 0 | 4.7101 | 18.83 | 2 | 184.3 | 12.3 |
| 0 2 1 | 4.6660 | 19.00 | 2 | 282.2 | 28.3 |
| 0 2 0 | 4.6573 | 19.04 | 2 | 183.0 | 11.9 |
| 2 0 1 | 4.5855 | 19.34 | 2 | 216.2 | 16.0 |
| −1 1 2 | 4.3099 | 20.59 | 2 | 210.8 | 13.4 |
| 2 0 −1 | 4.1209 | 21.55 | 2 | 384.9 | 40.7 |
| 1 −1 2 | 4.1118 | 21.59 | 2 | 311.5 | 26.5 |
| 0 2 2 | 4.0144 | 22.13 | 2 | 619.6 | 99.7 |
| 0 2 −1 | 3.9978 | 22.22 | 2 | 326.6 | 27.5 |
| 2 0 2 | 3.8827 | 22.89 | 2 | 514.5 | 64.1 |
| 1 1 −2 | 3.8276 | 23.22 | 2 | 356.1 | 29.8 |
| 0 0 3 | 3.6930 | 24.08 | 2 | 247.6 | 13.3 |
| 1 1 3 | 3.6753 | 24.20 | 2 | 365.9 | 28.8 |
| 2 2 1 | 3.5156 | 25.31 | 2 | 714.4 | 100.0 |
| 2 0 −2 | 3.3522 | 26.57 | 2 | 536.5 | 50.9 |
| 0 2 3 | 3.2536 | 27.39 | 2 | 302.7 | 15.2 |
| 0 2 −2 | 3.2388 | 27.52 | 2 | 630.5 | 65.3 |
| 2 −2 0 | 3.2340 | 27.56 | 2 | 589.4 | 56.9 |
| −2 2 1 | 3.1450 | 28.36 | 2 | 304.9 | 14.3 |
| 2 0 3 | 3.1403 | 28.40 | 2 | 393.8 | 23.8 |
| 1 3 1 | 3.0933 | 28.84 | 2 | 301.8 | 13.5 |
| 3 1 1 | 3.0844 | 28.92 | 2 | 228.5 | 7.7 |
| 2 −2 1 | 3.0655 | 29.11 | 2 | 323.2 | 15.2 |
| 3 1 0 | 3.0203 | 29.55 | 2 | 141.8 | 2.8 |
| 1 3 0 | 2.9924 | 29.83 | 2 | 143.9 | 2.9 |
| 1 3 2 | 2.9664 | 30.10 | 2 | 306.9 | 12.8 |
| 1 1 −3 | 2.9363 | 30.42 | 2 | 559.6 | 41.5 |
| 3 −1 0 | 2.9327 | 30.46 | 2 | 279.8 | 10.4 |
| 3 1 2 | 2.9248 | 30.54 | 2 | 233.0 | 7.1 |
| 3 −1 1 | 2.8858 | 30.96 | 2 | 290.2 | 10.8 |
| −2 2 2 | 2.8526 | 31.33 | 2 | 298.4 | 11.1 |
| 1 1 4 | 2.8390 | 31.49 | 2 | 555.8 | 38.0 |
| −3 1 1 | 2.7869 | 32.09 | 2 | 305.8 | 11.1 |
| 0 0 4 | 2.7698 | 32.29 | 2 | 686.1 | 54.9 |
| 3 1 −1 | 2.7690 | 32.30 | 2 | 326.8 | 12.4 |
| −1 3 2 | 2.7564 | 32.46 | 2 | 283.6 | 9.3 |
| 2 −2 2 | 2.7368 | 32.69 | 2 | 310.1 | 10.9 |
| 1 3 −1 | 2.7203 | 32.90 | 2 | 394.2 | 17.4 |
| 1 −3 1 | 2.7104 | 33.02 | 2 | 186.2 | 3.9 |
| 3 −1 2 | 2.6708 | 33.53 | 2 | 378.5 | 15.4 |
| 3 1 3 | 2.6264 | 34.11 | 2 | 189.0 | 3.7 |
| −1 1 4 | 2.5911 | 34.59 | 2 | 339.2 | 11.6 |
| −3 1 2 | 2.5195 | 35.60 | 2 | 268.0 | 6.8 |
| 1 −1 4 | 2.5034 | 35.84 | 2 | 243.7 | 5.5 |
| −2 2 3 | 2.4925 | 36.00 | 2 | 305.0 | 8.6 |
| −1 3 3 | 2.4791 | 36.20 | 2 | 193.8 | 3.4 |
| 1 3 −2 | 2.3912 | 37.58 | 2 | 209.1 | 3.7 |
| 0 4 1 | 2.3842 | 37.70 | 2 | 612.9 | 31.2 |
| 3 −1 3 | 2.3797 | 37.77 | 2 | 247.4 | 5.1 |
| 2 −2 3 | 2.3776 | 37.81 | 2 | 298.2 | 7.3 |
| 4 0 1 | 2.3761 | 37.83 | 2 | 618.0 | 31.5 |
| 4 0 0 | 2.3551 | 38.18 | 2 | 418.3 | 14.1 |
| 0 4 0 | 2.3286 | 38.63 | 2 | 361.2 | 10.3 |
| 4 0 2 | 2.2928 | 39.26 | 2 | 281.3 | 6.0 |
| 4 0 −1 | 2.2373 | 40.28 | 2 | 356.2 | 9.1 |
| 2 2 −3 | 2.2249 | 40.51 | 2 | 572.1 | 23.2 |
| −3 1 3 | 2.2217 | 40.57 | 2 | 303.0 | 6.5 |
| 3 3 3 | 2.2056 | 40.88 | 2 | 227.0 | 3.6 |
| 4 2 1 | 2.2031 | 40.93 | 2 | 217.8 | 3.3 |
| 0 4 3 | 2.1936 | 41.12 | 2 | 227.3 | 3.5 |
| 2 4 2 | 2.1895 | 41.20 | 2 | 232.2 | 3.7 |
| 0 4 −1 | 2.1863 | 41.26 | 2 | 259.9 | 4.6 |
| −1 3 4 | 2.1817 | 41.35 | 2 | 331.7 | 7.4 |
| 4 2 2 | 2.1779 | 41.43 | 2 | 231.6 | 3.6 |
| −2 2 4 | 2.1550 | 41.89 | 2 | 439.0 | 12.7 |
| 4 2 0 | 2.1440 | 42.11 | 2 | 254.8 | 4.2 |
| 4 0 3 | 2.1338 | 42.32 | 2 | 310.1 | 6.2 |
| 2 2 5 | 2.1296 | 42.41 | 2 | 478.3 | 14.6 |
| 1 −3 3 | 2.1291 | 42.42 | 2 | 265.6 | 4.5 |
| 2 4 3 | 2.0987 | 43.07 | 2 | 596.8 | 22.0 |
| 3 −3 1 | 2.0977 | 43.09 | 2 | 206.6 | 2.6 |
| 3 −1 4 | 2.0884 | 43.29 | 2 | 336.1 | 6.9 |
| 4 2 3 | 2.0765 | 43.55 | 2 | 500.6 | 15.1 |
| 2 −2 4 | 2.0559 | 44.01 | 2 | 421.3 | 10.5 |
| 2 −4 0 | 2.0483 | 44.18 | 2 | 340.9 | 6.8 |
| 1 3 5 | 2.0464 | 44.22 | 2 | 447.8 | 11.7 |
| −3 3 2 | 2.0423 | 44.32 | 2 | 262.7 | 4.0 |
| 4 2 −1 | 2.0189 | 44.86 | 2 | 569.9 | 18.3 |
| −4 2 1 | 2.0144 | 44.96 | 2 | 318.8 | 5.7 |
| −2 4 2 | 2.0040 | 45.21 | 2 | 289.7 | 4.7 |
| 3 1 5 | 1.9999 | 45.31 | 2 | 366.1 | 7.4 |
| 2 4 −1 | 1.9957 | 45.41 | 2 | 625.5 | 21.5 |
| 2 −4 1 | 1.9707 | 46.02 | 2 | 443.3 | 10.5 |
| 4 −2 2 | 1.9542 | 46.43 | 2 | 377.3 | 7.4 |
| −3 1 4 | 1.9464 | 46.63 | 2 | 290.4 | 4.4 |
| 4 0 4 | 1.9413 | 46.76 | 2 | 240.1 | 3.0 |
| 4 2 4 | 1.9270 | 47.12 | 2 | 247.2 | 3.1 |
| 3 3 −2 | 1.9255 | 47.16 | 2 | 229.0 | 2.6 |
| −4 2 2 | 1.9108 | 47.55 | 2 | 367.7 | 6.7 |
| −2 4 3 | 1.8940 | 47.99 | 2 | 454.4 | 10.0 |
| −2 2 5 | 1.8699 | 48.66 | 2 | 296.3 | 4.1 |
| 4 0 −3 | 1.8647 | 48.80 | 2 | 365.6 | 6.2 |
| 0 2 6 | 1.8586 | 48.97 | 2 | 242.1 | 2.7 |
| 2 −4 2 | 1.8478 | 49.28 | 2 | 273.1 | 3.4 |
| 0 0 6 | 1.8465 | 49.31 | 2 | 348.1 | 5.5 |
| 3 3 5 | 1.8444 | 49.37 | 2 | 304.3 | 4.2 |
| 1 5 3 | 1.8371 | 49.58 | 2 | 355.6 | 5.7 |
| 3 −1 5 | 1.8311 | 49.76 | 2 | 297.5 | 3.9 |
| 4 −2 3 | 1.8271 | 49.87 | 2 | 307.6 | 4.2 |
| 0 4 5 | 1.8110 | 50.34 | 2 | 274.9 | 3.3 |
| 1 −5 0 | 1.8108 | 50.35 | 2 | 309.4 | 4.2 |
| 5 1 3 | 1.8076 | 50.45 | 2 | 365.3 | 5.8 |
| 0 4 −3 | 1.8029 | 50.59 | 2 | 345.3 | 5.1 |
| −1 1 6 | 1.7983 | 50.73 | 2 | 347.7 | 5.2 |
| 2 −2 5 | 1.7887 | 51.02 | 2 | 261.7 | 2.9 |
| 1 3 6 | 1.7872 | 51.06 | 2 | 312.1 | 4.1 |
| 4 4 2 | 1.7578 | 51.98 | 2 | 415.3 | 7.0 |
| −1 5 3 | 1.7558 | 52.04 | 2 | 335.1 | 4.5 |
| 1 −1 6 | 1.7537 | 52.11 | 2 | 414.5 | 6.9 |
| 4 4 1 | 1.7483 | 52.28 | 2 | 346.8 | 4.8 |
| 4 0 5 | 1.7478 | 52.30 | 2 | 303.4 | 3.7 |
| −3 1 5 | 1.7109 | 53.52 | 2 | 314.0 | 3.7 |
| −1 3 6 | 1.6814 | 54.53 | 2 | 302.7 | 3.3 |
| 4 0 −4 | 1.6761 | 54.72 | 2 | 324.1 | 3.8 |
| 1 1 −6 | 1.6738 | 54.80 | 2 | 383.7 | 5.3 |
| 3 −3 4 | 1.6634 | 55.17 | 2 | 309.8 | 3.4 |
| 5 3 3 | 1.6615 | 55.24 | 2 | 279.0 | 2.7 |
| −1 5 4 | 1.6588 | 55.34 | 2 | 297.7 | 3.1 |
| 1 1 7 | 1.6397 | 56.04 | 2 | 315.4 | 3.4 |
| 3 1 −5 | 1.6296 | 56.42 | 2 | 455.7 | 7.0 |
| 4 −4 0 | 1.6170 | 56.90 | 2 | 386.9 | 4.9 |
| 3 −1 6 | 1.6147 | 56.99 | 2 | 355.1 | 4.1 |
| 0 2 −6 | 1.6027 | 57.45 | 2 | 300.3 | 2.9 |
| 1 3 −5 | 1.5974 | 57.66 | 2 | 506.9 | 8.2 |
| 4 −4 1 | 1.5893 | 57.98 | 2 | 302.7 | 2.9 |
| 6 0 1 | 1.5874 | 58.06 | 2 | 304.8 | 2.9 |
| 0 6 1 | 1.5849 | 58.16 | 2 | 319.5 | 3.2 |
| 4 0 6 | 1.5701 | 58.76 | 2 | 324.0 | 3.2 |
| 6 0 0 | 1.5700 | 58.76 | 2 | 336.1 | 3.5 |
| 5 1 −3 | 1.5505 | 59.58 | 2 | 307.9 | 2.8 |
| 2 6 2 | 1.5466 | 59.74 | 2 | 312.8 | 2.9 |
| 6 2 2 | 1.5422 | 59.93 | 2 | 348.8 | 3.6 |
| 2 6 1 | 1.5353 | 60.23 | 2 | 303.8 | 2.7 |
| 5 −3 2 | 1.5227 | 60.78 | 2 | 332.5 | 3.1 |
| 1 −5 3 | 1.5211 | 60.85 | 2 | 329.1 | 3.1 |
| 0 6 4 | 1.4983 | 61.88 | 2 | 315.3 | 2.7 |
| −2 6 1 | 1.4710 | 63.16 | 2 | 383.5 | 3.8 |
| 6 −2 0 | 1.4663 | 63.38 | 2 | 322.8 | 2.7 |
| 6 0 4 | 1.4617 | 63.61 | 2 | 331.3 | 2.8 |
| 1 1 −7 | 1.4589 | 63.74 | 2 | 357.8 | 3.3 |
| −3 3 6 | 1.4366 | 64.85 | 2 | 365.4 | 3.3 |
| 1 1 8 | 1.4327 | 65.05 | 2 | 404.3 | 4.0 |
| 3 5 6 | 1.4279 | 65.29 | 2 | 344.7 | 2.9 |
| 5 5 4 | 1.3702 | 68.42 | 2 | 384.8 | 3.2 |

### Limits

As a test, six supercells were drawn from the harmonic phonons' own distribution of displacements, with zero-point motion. This is the rms force that the harmonic constants miss in them, as a share of the whole, at the first of 100, 300 and 600 K where it passes 40%. A large share need not shift an element's mean frequency much.

| T (K) | All atoms of S3 | F | Cs | Po |
| --- | --- | --- | --- | --- |
| 300 | 36% | 39% | 42% | 32% |
| 600 | 54% | 57% | 62% | 46% |

Texture, absorption, anomalous scattering and diffuse scattering are left out. The peaks' angles have no error bar, since PET-MAD's relaxed structure is too far from DFT's for their lines to be compared. For these phonons DFT's structure of S3 was relaxed afresh in PET-MAD, which changed it by 4.6% in volume and up to 0.80 Å in an atom's place. Only the thermal motion and expansion come from the result, which can differ from the search's structure too. With the force constants interpolated between the supercell's own wave vectors, S3 has imaginary modes down to 0.08i THz, which are left out of any sum that meets them. At q = (0, 1/8, 1/8) in the conventional cell's reciprocal axes, interpolation gives 0.08i THz, and a supercell that holds that wave vector gives 0.14 THz. So that mode is an artefact of the interpolation. In S3 54% of the rms force at 600 K isn't harmonic, so its values at that temperature and above are rough. For Cs in S3 42% of the rms force isn't harmonic at 300 K, so that element's motion is rough from there. No separate long-range electric term is added to the phonons, so the splitting of longitudinal from transverse optical modes is missing at Γ and rough near it. No neutron scattering length is tabulated for Po in pymatgen, so there is no neutron pattern.

## Local structure and the atoms' vibrations of polymorph S3

The potential here is PET-MAD (pet-mad-s v1.6.0), an open one that learned r²SCAN and covers these elements. It has no spin–orbit coupling, and no bar covers that. Po is given a mass of 208.98, and the heat and damage of radioactive decay are left out.

Total scattering and X-ray absorption fine structure see distances between atoms, blurred by vibration. Neighbours tend to move together, so the blur is less than their separate motions would give. For two atoms joined by the unit vector d, the mean square relative displacement is σ² = d·U₁·d + d·U₂·d − 2⟨(d·u₁)(d·u₂)⟩, where U is an atom's own mean square displacement and the last term is summed over all the phonons with their phases.

### Polymorph S3

The phonons are PET-MAD's, from a supercell of 280 atoms and a mesh of 8×8×6 wave vectors. Distances are those of its static structure, with no thermal expansion.

#### Near contacts

Each row is a set of contacts that symmetry makes equal, in the first shell of its two elements. Two elements are listed if their shortest distance is within 1.25 times the larger of their nearest-neighbour distances. A shell ends at the widest gap in their distances that begins within 1.35 times the shortest. σ² is in Å². The last column is the share of the two atoms' separate motion at 300 K that their moving together removes.

| Pair | Length (Å) | In the primitive cell | σ² at 20 K | σ² at 100 K | σ² at 200 K | σ² at 300 K | σ² at 450 K | σ² at 600 K | Correlation |
| --- | --- | --- | --- | --- | --- | --- | --- | --- | --- |
| Cs–F | 2.904 | 1 | 0.0061 | 0.0084 | 0.0138 | 0.0198 | 0.0290 | 0.0383 | 75% |
| Cs–F | 2.923 | 1 | 0.0051 | 0.0077 | 0.0128 | 0.0183 | 0.0268 | 0.0354 | 67% |
| Cs–F | 2.930 | 1 | 0.0063 | 0.0091 | 0.0150 | 0.0216 | 0.0317 | 0.0420 | 72% |
| Cs–F | 2.935 | 1 | 0.0054 | 0.0084 | 0.0141 | 0.0203 | 0.0298 | 0.0394 | 66% |
| Cs–F | 2.945 | 1 | 0.0053 | 0.0081 | 0.0135 | 0.0194 | 0.0284 | 0.0375 | 64% |
| Cs–F | 2.945 | 1 | 0.0053 | 0.0084 | 0.0142 | 0.0203 | 0.0299 | 0.0395 | 64% |
| Cs–F | 2.949 | 1 | 0.0054 | 0.0087 | 0.0147 | 0.0211 | 0.0310 | 0.0410 | 65% |
| Cs–F | 2.952 | 1 | 0.0057 | 0.0089 | 0.0150 | 0.0216 | 0.0317 | 0.0420 | 67% |
| Cs–F | 2.952 | 1 | 0.0058 | 0.0079 | 0.0128 | 0.0183 | 0.0268 | 0.0355 | 69% |
| Cs–F | 2.961 | 1 | 0.0056 | 0.0091 | 0.0153 | 0.0221 | 0.0325 | 0.0430 | 64% |
| Cs–F | 2.963 | 1 | 0.0062 | 0.0095 | 0.0160 | 0.0230 | 0.0339 | 0.0449 | 59% |
| Cs–F | 2.980 | 1 | 0.0058 | 0.0099 | 0.0170 | 0.0246 | 0.0363 | 0.0481 | 63% |
| Cs–F | 2.983 | 1 | 0.0060 | 0.0098 | 0.0168 | 0.0243 | 0.0358 | 0.0474 | 65% |
| Cs–F | 2.987 | 1 | 0.0055 | 0.0098 | 0.0170 | 0.0246 | 0.0363 | 0.0481 | 57% |
| Cs–F | 2.990 | 1 | 0.0068 | 0.0109 | 0.0187 | 0.0272 | 0.0401 | 0.0532 | 57% |
| Cs–F | 2.998 | 1 | 0.0054 | 0.0097 | 0.0167 | 0.0242 | 0.0357 | 0.0473 | 55% |
| Cs–F | 3.002 | 1 | 0.0063 | 0.0109 | 0.0188 | 0.0273 | 0.0403 | 0.0535 | 61% |
| Cs–F | 3.003 | 1 | 0.0056 | 0.0096 | 0.0166 | 0.0240 | 0.0354 | 0.0469 | 53% |
| Cs–F | 3.006 | 1 | 0.0057 | 0.0103 | 0.0180 | 0.0261 | 0.0386 | 0.0511 | 54% |
| Cs–F | 3.012 | 1 | 0.0074 | 0.0115 | 0.0198 | 0.0287 | 0.0423 | 0.0562 | 67% |
| Cs–F | 3.014 | 1 | 0.0066 | 0.0098 | 0.0164 | 0.0237 | 0.0349 | 0.0462 | 58% |
| Cs–F | 3.037 | 1 | 0.0066 | 0.0115 | 0.0201 | 0.0291 | 0.0431 | 0.0571 | 59% |
| Cs–F | 3.045 | 1 | 0.0068 | 0.0102 | 0.0172 | 0.0248 | 0.0365 | 0.0483 | 64% |
| Cs–F | 3.092 | 1 | 0.0083 | 0.0133 | 0.0233 | 0.0340 | 0.0504 | 0.0668 | 56% |
| Cs–F | 3.104 | 1 | 0.0081 | 0.0130 | 0.0226 | 0.0330 | 0.0488 | 0.0647 | 54% |
| Cs–F | 3.107 | 1 | 0.0080 | 0.0127 | 0.0221 | 0.0321 | 0.0475 | 0.0630 | 54% |
| Cs–F | 3.112 | 1 | 0.0078 | 0.0126 | 0.0219 | 0.0318 | 0.0471 | 0.0625 | 57% |
| Cs–F | 3.113 | 1 | 0.0080 | 0.0127 | 0.0221 | 0.0321 | 0.0475 | 0.0630 | 56% |
| Cs–F | 3.123 | 1 | 0.0083 | 0.0134 | 0.0235 | 0.0342 | 0.0507 | 0.0673 | 53% |
| Cs–F | 3.123 | 1 | 0.0083 | 0.0134 | 0.0236 | 0.0343 | 0.0508 | 0.0675 | 50% |
| Cs–F | 3.134 | 1 | 0.0087 | 0.0143 | 0.0252 | 0.0367 | 0.0545 | 0.0723 | 52% |
| Cs–F | 3.136 | 1 | 0.0062 | 0.0132 | 0.0237 | 0.0347 | 0.0515 | 0.0683 | 33% |
| Cs–F | 3.141 | 1 | 0.0085 | 0.0142 | 0.0251 | 0.0367 | 0.0544 | 0.0722 | 50% |
| Cs–F | 3.145 | 1 | 0.0086 | 0.0144 | 0.0254 | 0.0371 | 0.0550 | 0.0730 | 49% |
| Cs–F | 3.155 | 1 | 0.0085 | 0.0146 | 0.0260 | 0.0380 | 0.0563 | 0.0747 | 48% |
| Cs–F | 3.157 | 1 | 0.0090 | 0.0155 | 0.0277 | 0.0405 | 0.0601 | 0.0798 | 47% |
| Cs–F | 3.158 | 1 | 0.0090 | 0.0152 | 0.0271 | 0.0397 | 0.0589 | 0.0782 | 50% |
| Cs–F | 3.159 | 1 | 0.0089 | 0.0150 | 0.0267 | 0.0390 | 0.0579 | 0.0769 | 51% |
| Cs–F | 3.162 | 1 | 0.0079 | 0.0139 | 0.0247 | 0.0361 | 0.0535 | 0.0710 | 49% |
| Cs–F | 3.171 | 1 | 0.0091 | 0.0154 | 0.0274 | 0.0400 | 0.0594 | 0.0789 | 49% |
| Cs–F | 3.171 | 1 | 0.0094 | 0.0164 | 0.0293 | 0.0430 | 0.0639 | 0.0849 | 47% |
| Cs–F | 3.175 | 1 | 0.0092 | 0.0159 | 0.0284 | 0.0417 | 0.0619 | 0.0822 | 46% |
| Cs–F | 3.188 | 1 | 0.0091 | 0.0156 | 0.0279 | 0.0409 | 0.0607 | 0.0806 | 47% |
| Cs–F | 3.199 | 1 | 0.0082 | 0.0147 | 0.0263 | 0.0384 | 0.0570 | 0.0757 | 46% |
| Cs–F | 3.199 | 1 | 0.0101 | 0.0185 | 0.0336 | 0.0494 | 0.0734 | 0.0975 | 42% |
| Cs–F | 3.202 | 1 | 0.0081 | 0.0138 | 0.0243 | 0.0354 | 0.0525 | 0.0697 | 43% |
| Cs–F | 3.216 | 1 | 0.0084 | 0.0150 | 0.0267 | 0.0391 | 0.0579 | 0.0769 | 39% |
| Cs–F | 3.217 | 1 | 0.0097 | 0.0176 | 0.0318 | 0.0467 | 0.0693 | 0.0921 | 43% |
| Cs–F | 3.224 | 1 | 0.0082 | 0.0143 | 0.0253 | 0.0370 | 0.0548 | 0.0728 | 38% |
| Cs–F | 3.229 | 1 | 0.0099 | 0.0180 | 0.0326 | 0.0479 | 0.0712 | 0.0946 | 40% |
| Cs–F | 3.232 | 1 | 0.0098 | 0.0180 | 0.0326 | 0.0479 | 0.0712 | 0.0947 | 43% |
| Cs–F | 3.232 | 1 | 0.0090 | 0.0167 | 0.0301 | 0.0442 | 0.0656 | 0.0872 | 42% |
| Cs–F | 3.243 | 1 | 0.0096 | 0.0176 | 0.0318 | 0.0467 | 0.0694 | 0.0923 | 40% |
| Cs–F | 3.249 | 1 | 0.0083 | 0.0149 | 0.0267 | 0.0391 | 0.0579 | 0.0769 | 41% |
| Cs–F | 3.252 | 1 | 0.0083 | 0.0153 | 0.0274 | 0.0401 | 0.0595 | 0.0790 | 39% |
| Cs–F | 3.257 | 1 | 0.0099 | 0.0183 | 0.0333 | 0.0490 | 0.0728 | 0.0968 | 39% |
| Cs–F | 3.278 | 1 | 0.0100 | 0.0192 | 0.0350 | 0.0515 | 0.0766 | 0.1018 | 37% |
| Cs–F | 3.295 | 1 | 0.0086 | 0.0162 | 0.0292 | 0.0428 | 0.0635 | 0.0843 | 33% |
| Cs–F | 3.303 | 1 | 0.0104 | 0.0204 | 0.0374 | 0.0551 | 0.0819 | 0.1089 | 34% |
| Cs–F | 3.312 | 1 | 0.0111 | 0.0221 | 0.0408 | 0.0602 | 0.0896 | 0.1191 | 31% |
| Cs–F | 3.316 | 1 | 0.0090 | 0.0170 | 0.0307 | 0.0450 | 0.0669 | 0.0889 | 31% |
| Cs–F | 3.323 | 1 | 0.0102 | 0.0198 | 0.0362 | 0.0534 | 0.0794 | 0.1055 | 35% |
| Cs–F | 3.335 | 1 | 0.0110 | 0.0223 | 0.0412 | 0.0608 | 0.0906 | 0.1205 | 29% |
| Cs–F | 3.358 | 1 | 0.0099 | 0.0197 | 0.0362 | 0.0533 | 0.0792 | 0.1053 | 31% |
| Cs–F | 3.403 | 1 | 0.0089 | 0.0175 | 0.0319 | 0.0468 | 0.0696 | 0.0925 | 29% |
| Cs–F | 3.475 | 1 | 0.0107 | 0.0234 | 0.0434 | 0.0641 | 0.0955 | 0.1270 | 14% |
| Cs–F | 3.640 | 1 | 0.0111 | 0.0256 | 0.0478 | 0.0707 | 0.1054 | 0.1402 | 7% |
| Cs–F | 3.692 | 1 | 0.0131 | 0.0331 | 0.0628 | 0.0931 | 0.1390 | 0.1851 | −3% |
| Cs–F | 3.727 | 1 | 0.0101 | 0.0225 | 0.0417 | 0.0616 | 0.0918 | 0.1221 | 12% |
| Cs–F | 3.798 | 1 | 0.0103 | 0.0233 | 0.0434 | 0.0641 | 0.0955 | 0.1271 | 13% |
| Cs–F | 3.847 | 1 | 0.0088 | 0.0269 | 0.0513 | 0.0760 | 0.1134 | 0.1509 | −4% |
| Cs–F | 3.877 | 1 | 0.0099 | 0.0322 | 0.0619 | 0.0920 | 0.1374 | 0.1829 | −12% |
| Cs–F | 3.881 | 1 | 0.0089 | 0.0275 | 0.0525 | 0.0779 | 0.1162 | 0.1546 | −7% |
| Cs–F | 3.919 | 1 | 0.0090 | 0.0281 | 0.0537 | 0.0797 | 0.1189 | 0.1583 | −7% |
| Po–F | 2.089 | 1 | 0.0022 | 0.0022 | 0.0025 | 0.0029 | 0.0038 | 0.0047 | 94% |
| Po–F | 2.102 | 1 | 0.0023 | 0.0023 | 0.0026 | 0.0032 | 0.0042 | 0.0053 | 94% |
| Po–F | 2.122 | 1 | 0.0023 | 0.0023 | 0.0026 | 0.0031 | 0.0041 | 0.0051 | 94% |
| Po–F | 2.124 | 1 | 0.0023 | 0.0023 | 0.0026 | 0.0031 | 0.0041 | 0.0051 | 93% |
| Po–F | 2.126 | 1 | 0.0023 | 0.0023 | 0.0026 | 0.0031 | 0.0041 | 0.0052 | 93% |
| Po–F | 2.126 | 1 | 0.0023 | 0.0023 | 0.0026 | 0.0031 | 0.0040 | 0.0051 | 93% |
| Po–F | 2.128 | 1 | 0.0024 | 0.0025 | 0.0028 | 0.0035 | 0.0046 | 0.0058 | 94% |
| Po–F | 2.131 | 1 | 0.0023 | 0.0024 | 0.0027 | 0.0032 | 0.0042 | 0.0053 | 93% |
| Po–F | 2.131 | 1 | 0.0023 | 0.0024 | 0.0027 | 0.0032 | 0.0043 | 0.0054 | 94% |
| Po–F | 2.132 | 1 | 0.0023 | 0.0023 | 0.0026 | 0.0031 | 0.0041 | 0.0052 | 93% |
| Po–F | 2.135 | 1 | 0.0023 | 0.0024 | 0.0027 | 0.0033 | 0.0043 | 0.0055 | 93% |
| Po–F | 2.135 | 1 | 0.0025 | 0.0025 | 0.0029 | 0.0036 | 0.0048 | 0.0061 | 93% |
| Po–F | 2.141 | 1 | 0.0024 | 0.0025 | 0.0028 | 0.0034 | 0.0045 | 0.0057 | 93% |
| Po–F | 2.142 | 1 | 0.0024 | 0.0025 | 0.0028 | 0.0035 | 0.0046 | 0.0058 | 93% |
| Po–F | 2.143 | 1 | 0.0024 | 0.0025 | 0.0028 | 0.0034 | 0.0045 | 0.0058 | 93% |
| Po–F | 2.144 | 1 | 0.0024 | 0.0025 | 0.0028 | 0.0034 | 0.0045 | 0.0058 | 93% |
| Po–F | 2.144 | 1 | 0.0024 | 0.0025 | 0.0028 | 0.0034 | 0.0046 | 0.0058 | 93% |
| Po–F | 2.145 | 1 | 0.0024 | 0.0025 | 0.0028 | 0.0034 | 0.0045 | 0.0057 | 93% |
| Po–F | 2.146 | 1 | 0.0024 | 0.0025 | 0.0028 | 0.0034 | 0.0045 | 0.0058 | 93% |
| Po–F | 2.147 | 1 | 0.0024 | 0.0025 | 0.0029 | 0.0035 | 0.0047 | 0.0060 | 92% |
| Po–F | 2.194 | 1 | 0.0025 | 0.0026 | 0.0030 | 0.0036 | 0.0049 | 0.0062 | 95% |
| Po–F | 2.234 | 1 | 0.0030 | 0.0032 | 0.0040 | 0.0052 | 0.0072 | 0.0093 | 90% |
| Po–F | 2.236 | 1 | 0.0028 | 0.0030 | 0.0038 | 0.0049 | 0.0067 | 0.0086 | 90% |
| Po–F | 2.252 | 1 | 0.0029 | 0.0031 | 0.0037 | 0.0048 | 0.0065 | 0.0084 | 94% |

Where a shell is narrow, a measurement sees its thermal σ² and the static variance of its lengths added together. By kind, and split at any gap of over 0.2 Å, these are:

| Pair | Contacts in the primitive cell | Mean length (Å) | Static variance (Å²) | Thermal σ² at 20 K (Å²) | At 300 K | Range of lengths (Å) | Range of σ² at 300 K |
| --- | --- | --- | --- | --- | --- | --- | --- |
| Cs–F | 74 | 3.202 | 0.0601 | 0.0082 | 0.0403 | 2.904 to 3.919 | 0.0183 to 0.0931 |
| Po–F | 24 | 2.148 | 0.0016 | 0.0024 | 0.0035 | 2.089 to 2.252 | 0.0029 to 0.0052 |

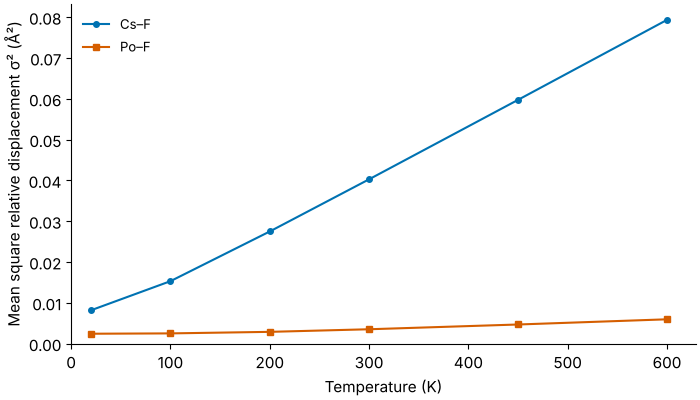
The mean σ² of each kind of near contact in S3. A stiff bond has a small value that rises slowly.

#### Pair distribution

Every pair within 13.5 Å adds a Gaussian of variance σ² at its distance. With ρᵢⱼ(r) the pairs of two elements per Å and per atom, each counted from both of its atoms, ρ the atoms per Å³ and w an element's weight, G(r) = Σ wᵢ·wⱼ·ρᵢⱼ(r)/(⟨w⟩²·r) − 4πr·ρ. Here ρ = 1/25.783. For X-rays w is taken as the atomic number. At 300 K, in 1/Å²:

| r (Å) | X-rays |
| --- | --- |
| 1.20 | −0.58 |
| 1.30 | −0.63 |
| 1.40 | −0.68 |
| 1.50 | −0.73 |
| 1.60 | −0.78 |
| 1.70 | −0.83 |
| 1.80 | −0.88 |
| 1.90 | −0.92 |
| 2.00 | −0.78 |
| 2.10 | 0.96 |
| 2.20 | 0.33 |
| 2.30 | −0.88 |
| 2.40 | −1.12 |
| 2.50 | −1.14 |
| 2.60 | −1.10 |
| 2.70 | −1.00 |
| 2.80 | −0.61 |
| 2.90 | 0.54 |
| 3.00 | 0.24 |
| 3.10 | −0.22 |
| 3.20 | 0.35 |
| 3.30 | 0.41 |
| 3.40 | −0.42 |
| 3.50 | −1.09 |
| 3.60 | −1.20 |
| 3.70 | −1.01 |
| 3.80 | −0.72 |
| 3.90 | −0.32 |
| 4.00 | 0.38 |
| 4.10 | 1.18 |
| 4.20 | 1.43 |
| 4.30 | 1.05 |
| 4.40 | 0.71 |
| 4.50 | 0.75 |
| 4.60 | 1.00 |
| 4.70 | 1.23 |
| 4.80 | 1.24 |
| 4.90 | 0.99 |
| 5.00 | 0.56 |
| 5.10 | 0.10 |
| 5.20 | −0.26 |
| 5.30 | −0.43 |
| 5.40 | −0.54 |
| 5.50 | −0.69 |
| 5.60 | −0.85 |
| 5.70 | −1.00 |
| 5.80 | −1.11 |
| 5.90 | −1.16 |
| 6.00 | −1.14 |
| 6.10 | −1.02 |
| 6.20 | −0.76 |
| 6.30 | −0.38 |
| 6.40 | 0.01 |
| 6.50 | 0.29 |
| 6.60 | 0.51 |
| 6.70 | 0.74 |
| 6.80 | 0.92 |
| 6.90 | 0.85 |
| 7.00 | 0.49 |
| 7.10 | 0.07 |
| 7.20 | −0.15 |
| 7.30 | −0.18 |
| 7.40 | −0.14 |
| 7.50 | −0.07 |
| 7.60 | 0.06 |
| 7.70 | 0.25 |
| 7.80 | 0.41 |
| 7.90 | 0.47 |
| 8.00 | 0.42 |

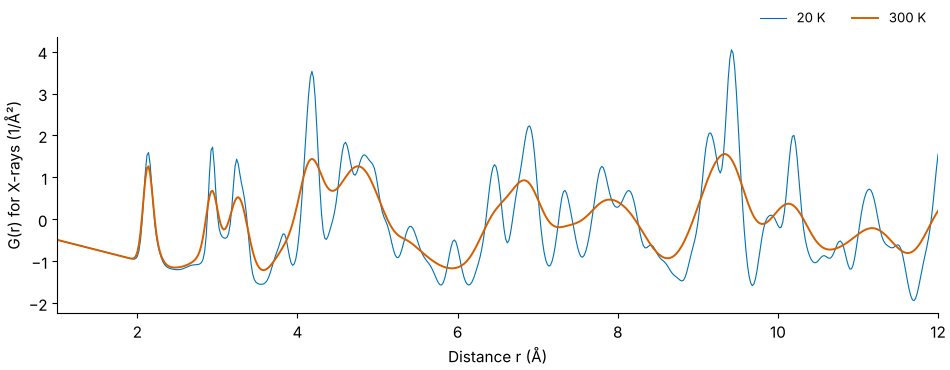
The reduced pair distribution function of S3 at 20 and 300 K, weighted for X-rays. The peaks' widths come from harmonic vibration alone, with no instrument's blur.

#### Kinetic energies and isotopes

An atom's kinetic energy K is half of its share of every mode's energy, and its mean force constant is its mass times its mean square angular frequency. K exceeds the classical 3kT/2 by an amount that, when hot, goes as the force constant over the mass, so among one element's sites the stiffest draws the heavy isotopes most. Modes too soft to count elsewhere are given their classical energy here. For a nominal isotope one unit heavier than the element's mean mass m, whether or not it has one, ln β = (K/kT − 3/2)/(m + 1), to first order in the mass. For the first site below at 300 K that is (43.805/25.852 − 1.5)/(19.00 + 1) = 9.72×10⁻³. Between two phases at equilibrium the difference of their 1000 ln β is the vibrational part of the fractionation, per thousand. In the heaviest elements the nucleus's size matters more.

| Element | Atoms | Nearest neighbour (Å) | K at 20 K (meV) | K at 300 K | K at 600 K | Force constant (N/m) | 1000 ln β at 300 K | At 600 K |
| --- | --- | --- | --- | --- | --- | --- | --- | --- |
| F | 1 | 2.143 | 21.457 | 43.805 | 80.169 | 80 | 9.72 | 2.53 |
| F | 1 | 2.122 | 22.886 | 44.385 | 80.479 | 89 | 10.84 | 2.83 |
| F | 1 | 2.145 | 19.834 | 43.463 | 79.997 | 75 | 9.06 | 2.36 |
| F | 1 | 2.132 | 20.916 | 43.884 | 80.221 | 82 | 9.88 | 2.58 |
| F | 1 | 2.126 | 21.200 | 43.961 | 80.261 | 83 | 10.03 | 2.62 |
| F | 1 | 2.126 | 21.249 | 43.982 | 80.272 | 83 | 10.06 | 2.63 |
| F | 1 | 2.142 | 22.138 | 43.969 | 80.250 | 82 | 10.04 | 2.61 |
| F | 1 | 2.131 | 23.077 | 44.400 | 80.480 | 89 | 10.87 | 2.83 |
| F | 1 | 2.252 | 17.887 | 42.330 | 79.382 | 56 | 6.87 | 1.77 |
| F | 1 | 2.234 | 18.213 | 42.439 | 79.439 | 57 | 7.08 | 1.82 |
| F | 1 | 2.102 | 23.773 | 44.643 | 80.604 | 93 | 11.34 | 2.95 |
| F | 1 | 2.089 | 24.572 | 45.099 | 80.854 | 101 | 12.23 | 3.19 |
| F | 1 | 2.124 | 22.416 | 44.254 | 80.410 | 87 | 10.59 | 2.76 |
| F | 1 | 2.131 | 21.115 | 43.918 | 80.239 | 82 | 9.94 | 2.59 |
| F | 1 | 2.147 | 20.178 | 43.445 | 79.981 | 74 | 9.03 | 2.35 |
| F | 1 | 2.144 | 20.811 | 43.685 | 80.111 | 78 | 9.49 | 2.47 |
| F | 1 | 2.135 | 21.379 | 43.919 | 80.236 | 82 | 9.94 | 2.59 |
| F | 1 | 2.141 | 20.903 | 43.726 | 80.133 | 79 | 9.57 | 2.49 |
| F | 1 | 2.144 | 20.567 | 43.624 | 80.079 | 77 | 9.37 | 2.44 |
| F | 1 | 2.146 | 20.574 | 43.623 | 80.079 | 77 | 9.37 | 2.44 |
| F | 1 | 2.236 | 20.002 | 43.142 | 79.813 | 69 | 8.44 | 2.18 |
| F | 1 | 2.194 | 19.672 | 43.069 | 79.774 | 68 | 8.30 | 2.15 |
| F | 1 | 2.128 | 22.230 | 44.018 | 80.274 | 83 | 10.13 | 2.63 |
| F | 1 | 2.135 | 21.976 | 43.861 | 80.188 | 80 | 9.83 | 2.55 |
| Cs | 1 | 3.112 | 5.872 | 39.087 | 77.711 | 33 | 0.09 | 0.02 |
| Cs | 1 | 3.014 | 6.292 | 39.143 | 77.739 | 39 | 0.11 | 0.03 |
| Cs | 1 | 2.952 | 5.656 | 39.070 | 77.702 | 31 | 0.08 | 0.02 |
| Cs | 1 | 2.945 | 5.869 | 39.096 | 77.716 | 34 | 0.09 | 0.02 |
| Cs | 1 | 3.092 | 6.211 | 39.135 | 77.735 | 38 | 0.10 | 0.03 |
| Cs | 1 | 2.952 | 6.128 | 39.125 | 77.730 | 37 | 0.10 | 0.03 |
| Cs | 1 | 2.923 | 6.127 | 39.132 | 77.734 | 37 | 0.10 | 0.03 |
| Cs | 1 | 2.904 | 5.657 | 39.079 | 77.707 | 32 | 0.09 | 0.02 |
| Po | 1 | 2.234 | 8.771 | 39.767 | 78.059 | 168 | not calculated | not calculated |
| Po | 1 | 2.946 | 6.098 | 39.171 | 77.754 | 66 | not calculated | not calculated |
| Po | 1 | 2.089 | 11.990 | 41.144 | 78.786 | 413 | not calculated | not calculated |
| Po | 1 | 2.915 | 6.228 | 39.199 | 77.768 | 70 | not calculated | not calculated |
| Po | 1 | 2.194 | 8.691 | 39.801 | 78.077 | 174 | not calculated | not calculated |
| Po | 1 | 2.102 | 11.835 | 41.045 | 78.732 | 395 | not calculated | not calculated |
| Po | 1 | 2.131 | 11.646 | 40.969 | 78.692 | 381 | not calculated | not calculated |
| Po | 1 | 2.128 | 11.621 | 40.965 | 78.690 | 381 | not calculated | not calculated |

### Limits

As a test, six supercells were drawn from the harmonic phonons' own distribution of displacements, with zero-point motion. This is the rms force that the harmonic constants miss in them, as a share of the whole, at the first of 100, 300 and 600 K where it passes 40%. A large share need not shift an element's mean frequency much.

| T (K) | All atoms of S3 | F | Cs | Po |
| --- | --- | --- | --- | --- |
| 300 | 36% | 39% | 42% | 32% |
| 600 | 54% | 57% | 62% | 46% |

The motion is harmonic, so the peaks are symmetric. These values have no error bar of their own. For these phonons DFT's structure of S3 was relaxed afresh in PET-MAD, which changed it by 4.6% in volume and up to 0.80 Å in an atom's place. The phonons are those of the result, which can differ from the search's structure too. With the force constants interpolated between the supercell's own wave vectors, S3 has imaginary modes down to 0.08i THz, which are left out of any sum that meets them. At q = (0, 1/8, 1/8) in the conventional cell's reciprocal axes, interpolation gives 0.08i THz, and a supercell that holds that wave vector gives 0.14 THz. So that mode is an artefact of the interpolation. In S3 54% of the rms force at 600 K isn't harmonic, so its values at that temperature and above are rough. For Cs in S3 42% of the rms force isn't harmonic at 300 K, so that element's motion is rough from there. No separate long-range electric term is added to the phonons, so the splitting of longitudinal from transverse optical modes is missing at Γ and rough near it. The Cs–F shell has no clear end, as the next distance after 3.919 Å is 4.166 Å. No neutron scattering length is tabulated for Po in pymatgen, so no G(r) is given for neutrons.

## Optical properties of CsPoF3 in polymorph S3

It is one ordered structure, in space group P1.

#### Set-up

The cell has 40 atoms, and these vectors in Å, which fix the axes x, y and z and all fractional coordinates: a₁ = (9.4373, 0.0000, 0.0000); a₂ = (0.7975, 9.4663, 0.0000); a₃ = (2.1145, 1.9389, 11.0412). The ground state is that of r²SCAN+rVV10 in VASP, at 600 eV on a 2×2×2 mesh, with 384 valence electrons.

```
       N       E                     dE             d eps       ncg     rms          rms(c)
DAV:   1    -0.844118046501E+03   -0.84412E+03   -0.75569E+00  5736   0.182E+01    0.349E+00
DAV:   2    -0.844067616023E+03    0.50430E-01   -0.94540E-01  6616   0.688E+00    0.317E+00
DAV:   3    -0.844054117865E+03    0.13498E-01   -0.10965E-01  6832   0.196E+00    0.253E+00
DAV:   4    -0.844050217327E+03    0.39005E-02   -0.39288E-02  6440   0.151E+00    0.109E+00
DAV:   5    -0.844038580734E+03    0.11637E-01   -0.25528E-02  6528   0.121E+00    0.354E-01
DAV:   6    -0.844038645864E+03   -0.65130E-04   -0.16638E-02  6512   0.640E-01    0.133E-01
DAV:   7    -0.844038359468E+03    0.28640E-03   -0.11882E-03  6000   0.208E-01    0.758E-02
DAV:   8    -0.844038155215E+03    0.20425E-03   -0.41901E-04  5280   0.105E-01    0.407E-02
DAV:   9    -0.844038118919E+03    0.36296E-04   -0.20135E-04  5480   0.805E-02    0.380E-02
DAV:  10    -0.844038116473E+03    0.24455E-05   -0.13782E-04  5088   0.498E-02    0.187E-02
DAV:  11    -0.844038121853E+03   -0.53794E-05   -0.35759E-05  3392   0.514E-02
   1 F= -.84403812E+03 E0= -.84403812E+03  d E =-.453831E-56
```

Its density was then held while many empty bands were found on other meshes. ε₂ is the sum of the squared dipoles of all the vertical transitions at each energy, integrated by tetrahedra, and ε₁ follows from it by the Kramers–Kronig relation. This treats electrons and holes as independent, so it has no excitons, no local fields and no transitions that need a phonon. These are the optical run's main settings.

```
ENCUT = 600
NBANDS = 468
ISMEAR = -5
SIGMA = 0.03
METAGGA = R2SCAN
LUSE_VDW = True
BPARAM = 11.95
CPARAM = 0.0093
ICHARG = 11
LOPTICS = True
OMEGAMAX = 120
NEDOS = 12001
CSHIFT = 1e-06
```

#### Convergence

On the 2×2×2 mesh VASP's real part begins with the static tensor:

```
  frequency dependent      REAL DIELECTRIC FUNCTION (independent particle, no local field effects) density-density
     E(ev)        X           Y           Z          XY          YZ          ZX
    0.000000    4.144726    3.912595    3.828335   -1.044822   -0.200169   -0.025416
```

On the 3×3×2 mesh VASP's real part begins with the static tensor:

```
  frequency dependent      REAL DIELECTRIC FUNCTION (independent particle, no local field effects) density-density
     E(ev)        X           Y           Z          XY          YZ          ZX
    0.000000    4.098956    3.884723    3.840568   -1.007605   -0.201141   -0.026960
```

| Mesh | Distinct points | Bands | Complete to (eV) | Least direct gap (eV) | ε₁(0) along x | Along y | Along z | Mean |
| --- | --- | --- | --- | --- | --- | --- | --- | --- |
| 2×2×2 | 8 | 480 | 22.56 | 1.654 | 4.145 | 3.913 | 3.828 | 3.962 |
| 3×3×2 | 10 | 480 | 22.6 | 1.671 | 4.099 | 3.885 | 3.841 | 3.941 |

A run is complete up to its top band's lowest level, measured from the valence top. VASP rounds the number of bands up to suit its processors, so two meshes can have unlike numbers. The finer mesh is the one used from here on. As a check, the static limit was also summed directly from the dipoles at the mesh's points, as ε = 1 + (8π e²/V) Σ w r²/ΔE, where r² is the squared dipole as a mean over x, y and z, with e² = 14.400 eV Å, V = 986.38 Å³ and w each point's weight with its spins. That gives 3.946, against 3.941 from VASP. Up to 20 eV, where both runs are complete, this sum is 3.865 on the coarser mesh and 3.839 on the finer. The table shows how this sum and the oscillator strengths build up with the transitions' energy.

| Up to (eV) | ε₁(0) so far | Electrons' worth of strength |
| --- | --- | --- |
| 2 | 1.233 | 0.53 |
| 3 | 1.518 | 1.80 |
| 4 | 2.215 | 7.91 |
| 5 | 2.411 | 10.56 |
| 6 | 2.545 | 13.48 |
| 7 | 2.747 | 19.73 |
| 8 | 2.957 | 28.14 |
| 9 | 3.105 | 35.72 |
| 10 | 3.178 | 40.38 |
| 12 | 3.318 | 52.58 |
| 14 | 3.460 | 69.96 |
| 16 | 3.661 | 102.16 |
| 18 | 3.783 | 127.13 |
| 20 | 3.839 | 141.46 |
| 22 | 3.871 | 151.51 |
| 24 | 3.897 | 161.39 |
| 26 | 3.913 | 168.32 |
| 28 | 3.919 | 171.54 |
| 30 | 3.921 | 172.73 |
| all | 3.946 | 206.94 |

A complete set of bands would give about the cell's 384 electrons, so 177 are missing, all in transitions above 22.6 eV. One electron's strength at the energy ΔE adds (4π e² ħ²/mV)/ΔE² = 1.40 eV²/ΔE² to the static permittivity. So the permittivity here is too low, by at most 177 × 1.40/22.6² = 0.48, and by less as far as those transitions lie higher.

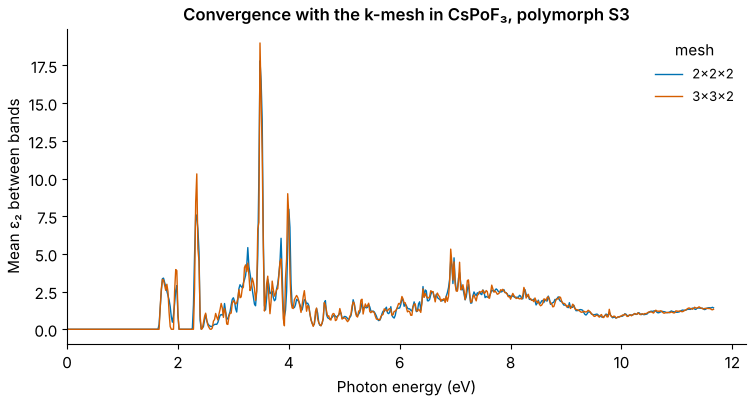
The mean ε₂ of transitions between bands on each k-mesh, as calculated, with no shift and no further smoothing.

#### The gap

The band edges were sought on the finer mesh and in a further run at the held density, at Γ and at the band edges' own points. These are VASP's levels in eV round the gap, where the edges and the least direct gap lie.

```
 k-point     2 :       0.3333    0.3333    0.0000
  band No.  band energies     occupation
    191       0.7858      2.00000
    192       1.0916      2.00000
    193       2.7641      0.00000
    194       3.5578      0.00000
 k-point     3 :       0.3333    0.0000    0.0000
  band No.  band energies     occupation
    191       0.8251      2.00000
    192       0.9431      2.00000
    193       2.7561      0.00000
    194       3.4494      0.00000
 k-point     1 :       0.3333    0.3333    0.5000
  band No.  band energies     occupation
    191       0.7924      2.00000
    192       1.0910      2.00000
    193       2.7619      0.00000
    194       3.5646      0.00000
```

So r²SCAN+rVV10 has the valence top at (0.333, 0.333, 0) and the conduction bottom at (0.333, 0, 0), and its gap is 2.7561 − 1.0916 = 1.665 eV. The least direct gap is 1.671 eV, at (0.333, 0.333, 0.5).

A semilocal functional tends to make gaps too narrow, so the levels were calculated again in the hybrid HSE06. A gap needs fewer k-points than a spectrum does. It was run at 500 eV on a 2×2×2 mesh, with the band edges' own points added at no weight where the mesh lacks them. r²SCAN was run first with the same settings and no rVV10, to give the starting orbitals and a gap to compare with.

```
 k-point     4 :       0.5000    0.5000    0.0000
  band No.  band energies     occupation
    191       0.8100      2.00000
    192       1.1225      2.00000
    193       2.7936      0.00000
    194       3.5921      0.00000
 k-point     2 :       0.5000    0.0000    0.0000
  band No.  band energies     occupation
    191       0.8740      2.00000
    192       0.9165      2.00000
    193       2.7844      0.00000
    194       3.4365      0.00000
```

Its gap is 2.7844 − 1.1225 = 1.662 eV, and its least direct gap among these few points 1.671 eV. The hybrid then took these settings and cycles.

```
ENCUT = 500
NBANDS = 216
GGA = PE
LHFCALC = True
HFSCREEN = 0.20787
PRECFOCK = Fast
```

```
       N       E                     dE             d eps       ncg     rms          rms(c)
DAV:   1    -0.219867603877E+03   -0.21987E+03   -0.49258E+00  5928   0.981E+00    0.337E+01
DAV:   2    -0.219935336993E+03   -0.67733E-01   -0.47603E-01  8008   0.332E+00    0.289E+01
DAV:   3    -0.219933933756E+03    0.14032E-02   -0.25846E-02  6328   0.824E-01    0.231E+01
DAV:   4    -0.219931081100E+03    0.28527E-02   -0.18175E-03  3056   0.352E-01    0.175E+01
DAV:   5    -0.219929773295E+03    0.13078E-02   -0.29670E-03  3512   0.300E-01    0.135E+01
DAV:   6    -0.219929306290E+03    0.46701E-03   -0.20700E-03  3000   0.273E-01    0.106E+01
DAV:   7    -0.219929147461E+03    0.15883E-03   -0.11856E-03  2720   0.222E-01
   1 F= -.21992915E+03 E0= -.21992915E+03  d E =-.825353E-77
```

These are its levels at every point that was run.

```
 k-point     1 :       0.0000    0.0000    0.0000
  band No.  band energies     occupation
    191       0.5054      2.00000
    192       0.8030      2.00000
    193       2.9857      0.00000
    194       3.8031      0.00000
 k-point     2 :       0.5000    0.0000    0.0000
  band No.  band energies     occupation
    191       0.5491      2.00000
    192       0.6172      2.00000
    193       2.9522      0.00000
    194       3.6309      0.00000
 k-point     3 :       0.0000    0.5000    0.0000
  band No.  band energies     occupation
    191       0.5312      2.00000
    192       0.6247      2.00000
    193       3.0234      0.00000
    194       3.7291      0.00000
 k-point     4 :       0.5000    0.5000    0.0000
  band No.  band energies     occupation
    191       0.4894      2.00000
    192       0.8331      2.00000
    193       2.9391      0.00000
    194       3.7870      0.00000
 k-point     5 :       0.0000    0.0000    0.5000
  band No.  band energies     occupation
    191       0.5026      2.00000
    192       0.8240      2.00000
    193       2.9856      0.00000
    194       3.8173      0.00000
 k-point     6 :       0.5000    0.0000    0.5000
  band No.  band energies     occupation
    191       0.5562      2.00000
    192       0.6196      2.00000
    193       2.9653      0.00000
    194       3.6419      0.00000
 k-point     7 :       0.0000    0.5000    0.5000
  band No.  band energies     occupation
    191       0.5362      2.00000
    192       0.6303      2.00000
    193       3.0223      0.00000
    194       3.7344      0.00000
 k-point     8 :       0.5000    0.5000    0.5000
  band No.  band energies     occupation
    191       0.4985      2.00000
    192       0.8263      2.00000
    193       2.9351      0.00000
    194       3.7985      0.00000
 k-point     9 :       0.3333    0.3333    0.0000
  band No.  band energies     occupation
    191       0.4937      2.00000
    192       0.8274      2.00000
    193       2.9510      0.00000
    194       3.7876      0.00000
 k-point    10 :       0.3333    0.0000    0.0000
  band No.  band energies     occupation
    191       0.5330      2.00000
    192       0.6712      2.00000
    193       2.9631      0.00000
    194       3.6818      0.00000
```

The valence top lies at (0.5, 0.5, 0) and the conduction bottom at (0.5, 0.5, 0.5), so the gap is 2.9351 − 0.8331 = 2.102 eV. Among these points the least direct gap is 2.106 eV, at (0.5, 0.5, 0). At the same settings the hybrid thus changes the gap by +0.440 eV. Those settings, with no rVV10, a lower cutoff and fewer points, take the gap from r²SCAN+rVV10's 1.665 to 1.662 eV, which no error bar here covers. Against the gap of the spectrum's own bands, HSE06's lies 2.1020 − 1.6645 = 0.4375 eV higher. Moving all their empty levels up by that puts their least direct gap at 1.671 + 0.437 = 2.11 eV.

For an error bar both were run again on a 2×2×1 mesh. First r²SCAN, then HSE06:

```
 k-point     4 :       0.5000    0.5000    0.0000
  band No.  band energies     occupation
    191       0.8082      2.00000
    192       1.1214      2.00000
    193       2.7917      0.00000
    194       3.5921      0.00000
 k-point     2 :       0.5000    0.0000    0.0000
  band No.  band energies     occupation
    191       0.8724      2.00000
    192       0.9152      2.00000
    193       2.7827      0.00000
    194       3.4356      0.00000
```

```
 k-point     4 :       0.5000    0.5000    0.0000
  band No.  band energies     occupation
    191       0.4852      2.00000
    192       0.8301      2.00000
    193       2.9365      0.00000
    194       3.7893      0.00000
```

Here the gaps are 2.7827 − 1.1214 = 1.661 eV and 2.9365 − 0.8301 = 2.106 eV, so the hybrid's change is +0.445 eV. HSE06's gaps on the two meshes differ by |2.1020 − 2.1064| = 0.0044 eV.

Heavy atoms' orbitals make up part of the band edges, so r²SCAN was also run with spinors and spin–orbit coupling, self-consistently on a 2×2×1 mesh with the band edges' own points added. Without the coupling it gave edges that are already printed above. These are the edges with it, where each level holds one electron.

```
 k-point     5 :       0.3333    0.3333    0.0000
  band No.  band energies     occupation
    381       0.8611      1.00000
    382       0.8778      1.00000
    383       1.2525      1.00000
    384       1.2717      1.00000
    385       2.6954      0.00000
    386       2.7112      0.00000
    387       2.9530      0.00000
    388       2.9644      0.00000
 k-point     6 :       0.3333    0.0000    0.0000
  band No.  band energies     occupation
    381       0.9014      1.00000
    382       0.9392      1.00000
    383       1.1634      1.00000
    384       1.2120      1.00000
    385       2.6102      0.00000
    386       2.7452      0.00000
    387       2.8772      0.00000
    388       2.9293      0.00000
```

The gap goes from 2.7827 − 1.1214 = 1.661 eV to 2.6102 − 1.2717 = 1.338 eV, a change of -0.323 eV. Added to HSE06's gap, that gives 1.78 eV. The spectrum below leaves the coupling out.

#### Which transitions are allowed

A transition's oscillator strength along an axis is f = ΔE |r|² / (ħ²/2m), with r the dipole between its two states, read from VASP's file WAVEDER. It is added up over degenerate levels, for one spin. ħ²/2m is 3.810 eV Å². Here and below, physical constants are CODATA's. V1 is the highest filled band and C1 the lowest empty one. Here a transition counts as allowed if f reaches 0.05 along some axis, as forbidden if it stays under 0.001, and as weak in between. These are the lowest at the points of the further run, among those from at most the 11 highest filled bands to at most the 7 lowest empty ones, with r²SCAN+rVV10's own energies.

At (0.333, 0.333, 0.5):

| ΔE (eV) | From | To | r² along x, y, z (Å²) | f along x | f along y | f along z | Kind |
| --- | --- | --- | --- | --- | --- | --- | --- |
| 1.671 | V1 (Po p 77% and F p 15%) | C1 (Po p 74% and F p 11%) | 1.1202, 1.5685, 0.0015 | 0.4913 | 0.6879 | 0.0007 | allowed |
| 1.969 | V2 (Po p 71% and F p 20%) | C1 (Po p 74% and F p 11%) | 0.1907, 0.2733, 0.0299 | 0.0986 | 0.1413 | 0.0154 | allowed |
| 2.393 | V3 (Po p 80% and F p 11%) | C1 (Po p 74% and F p 11%) | 0.3574, 0.3639, 0.0083 | 0.2244 | 0.2285 | 0.0052 | allowed |
| 2.474 | V1 (Po p 77% and F p 15%) | C2 (Po p 57% and F p 26%) | 0.0690, 0.0797, 0.0026 | 0.0448 | 0.0518 | 0.0017 | allowed |
| 2.495 | V4 (Po p 77% and F p 15%) | C1 (Po p 74% and F p 11%) | 0.0054, 0.0050, 0.0137 | 0.0035 | 0.0032 | 0.0089 | weak |
| 2.723 | V1 (Po p 77% and F p 15%) | C3 (Po p 53% and F p 27%) | 0.0179, 0.0464, 0.0184 | 0.0128 | 0.0332 | 0.0131 | weak |
| 2.772 | V2 (Po p 71% and F p 20%) | C2 (Po p 57% and F p 26%) | 0.0192, 0.0004, 0.0101 | 0.0140 | 0.0003 | 0.0074 | weak |
| 2.821 | V5 (Po p 58%, F p 28% and Po s 11%) | C1 (Po p 74% and F p 11%) | 0.0618, 0.0745, 0.0006 | 0.0458 | 0.0552 | 0.0005 | allowed |
| 2.833 | V1 (Po p 77% and F p 15%) | C4 (Po p 59% and F p 26%) | 0.0147, 0.0049, 0.0344 | 0.0109 | 0.0036 | 0.0256 | weak |
| 2.872 | V1 (Po p 77% and F p 15%) | C5 (Po p 61% and F p 24%) | 0.1029, 0.0880, 0.0935 | 0.0776 | 0.0663 | 0.0705 | allowed |
| 2.956 | V1 (Po p 77% and F p 15%) | C6 (Po p 68% and F p 18%) | 0.0603, 0.0406, 0.0820 | 0.0468 | 0.0315 | 0.0636 | allowed |
| 3.022 | V2 (Po p 71% and F p 20%) | C3 (Po p 53% and F p 27%) | 0.2552, 0.2088, 0.0385 | 0.2024 | 0.1656 | 0.0306 | allowed |

At (0.333, 0.333, 0):

| ΔE (eV) | From | To | r² along x, y, z (Å²) | f along x | f along y | f along z | Kind |
| --- | --- | --- | --- | --- | --- | --- | --- |
| 1.673 | V1 (Po p 77% and F p 15%) | C1 (Po p 74% and F p 11%) | 1.1139, 1.5451, 0.0016 | 0.4890 | 0.6783 | 0.0007 | allowed |
| 1.978 | V2 (Po p 71% and F p 20%) | C1 (Po p 74% and F p 11%) | 0.1882, 0.2628, 0.0185 | 0.0977 | 0.1365 | 0.0096 | allowed |
| 2.395 | V3 (Po p 80% and F p 11%) | C1 (Po p 74% and F p 11%) | 0.3577, 0.3565, 0.0040 | 0.2248 | 0.2241 | 0.0025 | allowed |
| 2.466 | V1 (Po p 77% and F p 15%) | C2 (Po p 57% and F p 26%) | 0.1036, 0.0769, 0.0028 | 0.0670 | 0.0498 | 0.0018 | allowed |
| 2.502 | V4 (Po p 77% and F p 15%) | C1 (Po p 74% and F p 11%) | 0.0172, 0.0144, 0.0078 | 0.0113 | 0.0095 | 0.0051 | weak |
| 2.719 | V1 (Po p 77% and F p 15%) | C3 (Po p 54% and F p 27%) | 0.0489, 0.0594, 0.0945 | 0.0349 | 0.0424 | 0.0675 | allowed |
| 2.772 | V2 (Po p 71% and F p 20%) | C2 (Po p 57% and F p 26%) | 0.0252, 0.0075, 0.0110 | 0.0183 | 0.0055 | 0.0080 | weak |
| 2.834 | V5 (Po p 58%, F p 28% and Po s 11%) | C1 (Po p 74% and F p 11%) | 0.0580, 0.0727, 0.0002 | 0.0431 | 0.0541 | 0.0001 | allowed |
| 2.873 | V1 (Po p 77% and F p 15%) | C4 (Po p 62% and F p 24%) | 0.0645, 0.0232, 0.0048 | 0.0487 | 0.0175 | 0.0036 | weak |
| 2.900 | V1 (Po p 77% and F p 15%) | C5 (Po p 63% and F p 22%) | 0.0446, 0.0649, 0.0228 | 0.0340 | 0.0494 | 0.0173 | weak |
| 2.976 | V1 (Po p 77% and F p 15%) | C6 (Po p 60% and F p 24%) | 0.0390, 0.0157, 0.1601 | 0.0305 | 0.0123 | 0.1250 | allowed |
| 3.023 | V6 (Po p 60%, F p 27% and Po s 11%) | C1 (Po p 74% and F p 11%) | 0.0045, 0.0069, 0.0112 | 0.0036 | 0.0055 | 0.0089 | weak |

At (0.333, 0, 0):

| ΔE (eV) | From | To | r² along x, y, z (Å²) | f along x | f along y | f along z | Kind |
| --- | --- | --- | --- | --- | --- | --- | --- |
| 1.813 | V1 (Po p 75% and F p 17%) | C1 (Po p 75%) | 0.1382, 0.2267, 0.0040 | 0.0658 | 0.1079 | 0.0019 | allowed |
| 1.931 | V2 (Po p 71% and F p 19%) | C1 (Po p 75%) | 0.2355, 0.3531, 0.0301 | 0.1193 | 0.1790 | 0.0153 | allowed |
| 2.299 | V3 (Po p 79% and F p 13%) | C1 (Po p 75%) | 0.9620, 1.0738, 0.0056 | 0.5806 | 0.6481 | 0.0034 | allowed |
| 2.449 | V4 (Po p 80% and F p 13%) | C1 (Po p 75%) | 0.0626, 0.0558, 0.0014 | 0.0402 | 0.0358 | 0.0009 | weak |
| 2.506 | V1 (Po p 75% and F p 17%) | C2 (Po p 57% and F p 25%) | 0.0189, 0.0176, 0.0132 | 0.0125 | 0.0116 | 0.0087 | weak |
| 2.624 | V2 (Po p 71% and F p 19%) | C2 (Po p 57% and F p 25%) | 0.1298, 0.1589, 0.0121 | 0.0894 | 0.1094 | 0.0083 | allowed |
| 2.825 | V1 (Po p 75% and F p 17%) | C3 (Po p 58% and F p 24%) | 0.1654, 0.1799, 0.0592 | 0.1226 | 0.1334 | 0.0439 | allowed |
| 2.839 | V5 (Po p 57%, F p 28% and Po s 12%) | C1 (Po p 75%) | 0.0710, 0.0929, 0.0011 | 0.0529 | 0.0692 | 0.0008 | allowed |
| 2.943 | V2 (Po p 71% and F p 19%) | C3 (Po p 58% and F p 24%) | 0.0020, 0.0004, 0.0873 | 0.0016 | 0.0003 | 0.0674 | allowed |
| 2.962 | V6 (Po p 62%, F p 25% and Po s 11%) | C1 (Po p 75%) | 0.0711, 0.1041, 0.0127 | 0.0553 | 0.0809 | 0.0099 | allowed |
| 2.986 | V1 (Po p 75% and F p 17%) | C4 (Po p 54% and F p 27%) | 0.0099, 0.0200, 0.0029 | 0.0078 | 0.0157 | 0.0023 | weak |
| 2.993 | V3 (Po p 79% and F p 13%) | C2 (Po p 57% and F p 25%) | 0.1020, 0.0617, 0.0022 | 0.0801 | 0.0485 | 0.0018 | allowed |

At Γ:

| ΔE (eV) | From | To | r² along x, y, z (Å²) | f along x | f along y | f along z | Kind |
| --- | --- | --- | --- | --- | --- | --- | --- |
| 1.734 | V1 (Po p 78% and F p 14%) | C1 (Po p 75% and F p 11%) | 1.3290, 1.5467, 0.0008 | 0.6047 | 0.7038 | 0.0004 | allowed |
| 2.003 | V2 (Po p 71% and F p 19%) | C1 (Po p 75% and F p 11%) | 0.3332, 0.3168, 0.0168 | 0.1752 | 0.1666 | 0.0089 | allowed |
| 2.392 | V3 (Po p 80% and F p 11%) | C1 (Po p 75% and F p 11%) | 0.4623, 0.3278, 0.0056 | 0.2902 | 0.2058 | 0.0035 | allowed |
| 2.511 | V1 (Po p 78% and F p 14%) | C2 (Po p 55% and F p 28%) | 0.0828, 0.0866, 0.0002 | 0.0546 | 0.0571 | 0.0001 | allowed |
| 2.537 | V4 (Po p 77% and F p 15%) | C1 (Po p 75% and F p 11%) | 0.0009, 0.0001, 0.0031 | 0.0006 | 0.0001 | 0.0021 | weak |
| 2.761 | V1 (Po p 78% and F p 14%) | C3 (Po p 53% and F p 28%) | 0.0829, 0.0938, 0.0851 | 0.0601 | 0.0679 | 0.0617 | allowed |
| 2.781 | V2 (Po p 71% and F p 19%) | C2 (Po p 55% and F p 28%) | 0.0350, 0.0139, 0.0156 | 0.0255 | 0.0101 | 0.0114 | weak |
| 2.828 | V5 (Po p 57%, F p 28% and Po s 11%) | C1 (Po p 75% and F p 11%) | 0.0412, 0.0427, 0.0003 | 0.0306 | 0.0317 | 0.0002 | weak |
| 2.857 | V1 (Po p 78% and F p 14%) | C4 (Po p 58% and F p 27%) | 0.0004, 0.0033, 0.0085 | 0.0003 | 0.0024 | 0.0063 | weak |
| 2.997 | V1 (Po p 78% and F p 14%) | C5 (Po p 67% and F p 19%) | 0.0352, 0.0797, 0.0411 | 0.0277 | 0.0627 | 0.0323 | allowed |
| 3.030 | V2 (Po p 71% and F p 19%) | C3 (Po p 53% and F p 28%) | 0.1692, 0.1559, 0.0525 | 0.1346 | 0.1240 | 0.0417 | allowed |
| 3.042 | V1 (Po p 78% and F p 14%) | C6 (Po p 68% and F p 19%) | 0.0367, 0.0420, 0.0973 | 0.0293 | 0.0336 | 0.0777 | allowed |

The lowest transition, at (0.333, 0.333, 0.5), goes from Po p 77% and F p 15% to Po p 74% and F p 11%. It is allowed, with f = 0.688 along y.

#### The spectrum

These are rows of VASP's imaginary part, every 0.1 eV and then every 0.5, on the 3×3×2 mesh, from just under the gap, before any shift.

```
  frequency dependent IMAGINARY DIELECTRIC FUNCTION (independent particle, no local field effects) density-density
     E(ev)      X         Y         Z        XY        YZ        ZX
    1.400000    0.000000    0.000000    0.000000    0.000000    0.000000    0.000000
    1.500000    0.000000    0.000000    0.000000    0.000000    0.000000    0.000000
    1.600000    0.000000    0.000000    0.000000    0.000000    0.000000    0.000000
    1.700000    3.445346    4.593279    0.009758   -3.968375   -0.127363    0.107327
    1.800000    3.126458    4.045223    0.023410   -3.540604   -0.087759    0.072286
    1.900000    0.000000    0.000000    0.000000    0.000000    0.000000    0.000000
    2.000000    1.283544    1.271392    0.072512   -1.268153   -0.295518    0.292632
    2.100000    0.000000    0.000000    0.000000    0.000000    0.000000    0.000000
    2.200000    0.000000    0.000000    0.000000    0.000000    0.000000    0.000000
    2.300000    1.270882    1.329768    0.005699   -1.297780    0.085733   -0.083137
    2.400000    0.000000    0.000000    0.000000    0.000000    0.000000    0.000000
    2.500000    1.764318    1.572655    0.192265   -1.618335    0.091509   -0.111830
    2.600000    0.000000    0.000000    0.000000    0.000000    0.000000    0.000000
    2.700000    0.754446    0.694047    0.087533   -0.696400   -0.118638    0.068621
    2.800000    1.783230    2.081233    0.547267   -1.893699   -0.786077    0.752022
    2.900000    0.326282    0.256493    0.267941   -0.251180   -0.140184    0.100712
    3.000000    2.153145    2.212037    1.455380   -2.086933    0.475971   -0.651111
    3.100000    3.825614    2.613937    2.411440   -2.975680    0.412803   -0.955850
    3.200000    3.955033    3.761394    4.228027   -3.729443   -1.994790    1.543747
    3.300000    2.372158    1.260852    3.556096   -1.538962   -0.410882   -0.033393
    3.400000    0.453326    0.510943    5.026723   -0.257845   -0.922107   -0.265378
    3.500000   27.404820    8.898649    3.888641  -14.975151   -1.471045    0.686446
    3.600000    1.358638    0.803093    6.475521   -0.336006   -0.880726   -0.787379
    3.700000    1.065037    0.430007    6.886132   -0.289731    0.085943   -2.048248
    3.800000    0.713451    1.397937    5.329977   -0.592660   -1.548707   -0.274431
    3.900000    0.132615    0.591251    1.226553   -0.206309   -0.571434    0.165567
    4.000000    0.528711    2.124247   20.468062   -0.575122   -4.789361    0.416866
    4.100000    0.276751    1.162196    5.144086   -0.269385   -1.656901    0.105547
    4.200000    1.007791    1.189857    2.302206   -0.644283   -0.601230    0.044919
    4.300000    0.951799    0.778990    3.869272   -0.627028   -0.571551   -0.399408
    4.400000    0.445903    0.519158    0.799903   -0.256056   -0.319006   -0.092098
    4.500000    0.978253    1.537816    2.338527   -0.655796   -1.338789    0.269028
    4.600000    0.415296    0.513868    0.471215    0.059184   -0.172448    0.106897
    4.700000    0.919181    0.281675    1.164822   -0.098404    0.044288   -0.701055
    4.800000    1.773105    0.675018    0.679982   -0.309331    0.130786   -0.391146
    4.900000    1.385478    0.618422    0.696333   -0.528998   -0.351698    0.258830
    5.000000    0.732900    0.479398    1.035114    0.075909   -0.106021    0.109543
    5.100000    1.019089    0.790611    1.073982    0.076836   -0.326169   -0.214834
    5.200000    1.187643    0.663723    1.261292   -0.235079   -0.122630   -0.123858
    5.300000    2.210530    1.463958    2.070185    0.235037    0.479745   -0.918781
    5.400000    2.217158    0.909521    1.027641    0.457696    0.478590   -0.465974
    5.500000    2.002998    0.887152    0.732592    0.522878   -0.033546    0.037231
    5.600000    1.080907    0.544191    0.325609    0.069028    0.067344   -0.148165
    5.700000    1.519429    0.655756    0.523465    0.055143    0.107088   -0.127955
    5.800000    1.886401    1.617317    0.601256   -0.356348    0.100512    0.008793
    5.900000    1.285544    1.688057    0.494099    0.417172    0.410290    0.200824
    6.000000    1.957015    1.788568    1.218749   -0.118638    0.526387   -0.070397
    6.100000    2.362029    1.788568    1.097472    0.004087    0.447411   -0.047612
    6.200000    0.874465    1.205225    0.653488    0.245250    0.470675    0.158631
    6.300000    1.230337    1.573531    0.719998    0.227266    0.334490   -0.385295
    6.400000    1.516519    1.789465    1.037487    0.330251    0.411109    0.077480
    6.500000    2.241766    2.773879    1.043300    0.159803    0.508844   -0.098880
    6.600000    2.487611    3.754563    1.372830    0.865054    0.625737    0.605422
    6.700000    2.578863    3.049976    1.033586    0.767150    0.308961    0.250121
    6.800000    2.176091    3.002915    1.031856    0.693779    0.104946    0.172805
    6.900000    2.499441    4.966027    1.614525    2.189742    0.531531    0.309978
    7.000000    2.215566    4.306057    1.747256    1.364996    0.913581    0.210863
    7.100000    2.711398    2.285440    2.099736    0.166531    0.395372   -0.103027
    7.200000    3.249302    2.076463    2.046185    0.720577    0.232860    0.097827
    7.300000    1.964810    1.659823    1.797512    0.211486    0.051015   -0.168407
    7.400000    2.865147    2.502723    1.573066   -0.534464    0.257888   -0.094241
    7.500000    3.014272    3.297598    1.660316    0.324802    0.242461   -0.010486
    7.600000    2.330716    2.167595    1.654958    0.690727    0.234088    0.141935
    7.700000    2.930682    2.511339    1.998120    0.586955    0.198479    0.159130
    7.800000    2.707390    3.006474    1.513660    0.989612    0.180351    0.054965
    7.900000    2.954217    2.994124    1.496778    0.858299   -0.007352   -0.109986
    8.000000    1.969775    2.478233    1.385220    0.593360    0.024113    0.055966
    8.100000    1.960737    2.897794    1.148021    0.613604    0.101781   -0.069596
    8.200000    1.792870    2.727918    1.386885    0.066745    0.071236   -0.116777
    8.300000    1.937327    2.864851    1.853641    0.172226    0.373202    0.080949
    8.400000    2.163351    2.139445    1.344243    0.187577    0.233086    0.192141
    8.500000    2.230787    2.509712    1.204343    0.053425    0.210376    0.062510
    8.600000    1.885367    3.099824    1.049713    0.096940    0.083000    0.014892
    8.700000    2.285969    2.073005    1.166527    0.472138    0.041591   -0.067314
    8.800000    2.041887    1.880897    1.341324    0.693993    0.093984    0.048812
    8.900000    3.101597    1.438059    1.860586    0.512699   -0.077039    0.293323
    9.000000    1.616942    1.339414    1.771784    0.313794   -0.054719    0.026926
    9.100000    1.439290    1.179645    1.746042    0.300840    0.005953    0.098642
    9.200000    1.148071    1.154092    1.588372    0.137048   -0.072614    0.002530
    9.300000    0.871840    1.049048    1.418924   -0.011689   -0.088350    0.020551
    9.400000    1.140127    1.392274    1.520504    0.190764   -0.001062    0.031946
    9.500000    0.744405    0.765925    1.079111    0.049402   -0.054471   -0.056044
    9.600000    0.534056    0.669380    1.107144    0.011715    0.039428    0.016513
    9.700000    0.841065    0.831053    1.059520    0.213062    0.001062    0.002499
    9.800000    0.817156    0.861197    1.055717    0.105273    0.170974   -0.038181
    9.900000    0.661497    0.712108    0.897945    0.144806    0.056659    0.041120
   10.000000    0.732693    0.731216    1.138218    0.136826    0.036107   -0.006239
   10.100000    0.721353    0.743139    1.074857    0.044019    0.052272   -0.013185
   10.200000    0.898481    0.862487    1.132884    0.129153    0.053999    0.084313
   10.300000    1.044440    1.036700    1.266353    0.119966    0.042174   -0.007419
   10.400000    0.963608    0.922234    1.065029    0.093653   -0.042395    0.015144
   10.500000    1.043789    1.151632    1.325098    0.154992    0.038077    0.106713
   10.600000    1.135450    1.202744    1.312222    0.156918    0.090029    0.095251
   10.700000    1.029968    1.209139    1.472395    0.145359    0.045970    0.053748
   10.800000    0.942649    1.038454    1.391037    0.073843    0.021252    0.076885
   10.900000    1.075427    1.103974    1.326521    0.112103   -0.018400   -0.015072
   11.000000    1.049897    1.155536    1.404524    0.037559   -0.064292   -0.119425
   11.100000    1.065540    1.190464    1.249386    0.058852    0.029724   -0.028358
   11.200000    1.335244    1.319069    1.511781    0.152037    0.047247   -0.102900
   11.300000    1.261448    1.451751    1.498058    0.118100    0.006628   -0.040046
   11.400000    1.326280    1.546989    1.655734    0.070250    0.098092   -0.034056
   11.500000    1.370358    1.358311    1.476277    0.093157    0.077097    0.064600
   11.600000    1.248618    1.379304    1.438426    0.064707    0.017010    0.096777
   12.000000    1.208905    1.395785    1.411652    0.019390    0.019746    0.052483
   12.500000    1.264903    1.378285    1.336752   -0.117429    0.005944   -0.001225
   13.000000    1.422654    1.373754    1.496860    0.089799   -0.045359   -0.038134
   13.500000    1.484429    1.571869    1.743195    0.089045   -0.043320    0.042810
   14.000000    1.885499    1.873752    2.122314   -0.032273    0.034163    0.021065
   14.500000    2.336986    2.527945    2.300819   -0.039056    0.016507    0.007440
   15.000000    2.506255    2.578428    2.282961    0.146569    0.021403    0.059925
   15.500000    2.325588    2.367353    2.250530    0.207491   -0.154522   -0.180324
   16.000000    2.082184    2.130133    1.935686    0.044085    0.042967    0.022924
   16.500000    1.880932    2.247031    2.045642    0.140876   -0.073916   -0.035736
   17.000000    1.669786    1.495357    1.442058    0.034349    0.075364   -0.045595
   17.500000    1.252234    1.336833    1.355068    0.072797    0.132568    0.050538
   18.000000    1.281385    1.110719    1.045449   -0.017228    0.018658   -0.079165
   18.500000    0.929391    1.055025    0.859143    0.029844    0.002160   -0.061039
   19.000000    0.785749    0.870268    0.755025   -0.020505   -0.005548    0.004493
   19.500000    0.679648    0.690628    0.629662   -0.046800   -0.001954   -0.006653
   20.000000    0.655063    0.602925    0.621293    0.009407   -0.001380    0.012442
   20.500000    0.550782    0.570263    0.560457   -0.000407    0.007230    0.012724
   21.000000    0.484798    0.492264    0.493599    0.039068    0.010568    0.022246
   21.500000    0.472859    0.479949    0.469982    0.022246    0.021586    0.011838
   22.000000    0.513989    0.493606    0.548629    0.001619   -0.002106   -0.020676
   22.500000    0.486244    0.548666    0.498039    0.020093    0.007093    0.023785
```

Every transition under 30 eV was moved up by the 0.437 eV that brings the gap to HSE06's, with its dipole kept, and ε₁ was found again. That takes the mean static permittivity from 3.94 to 3.69, with principal values from 2.85 to 4.58.

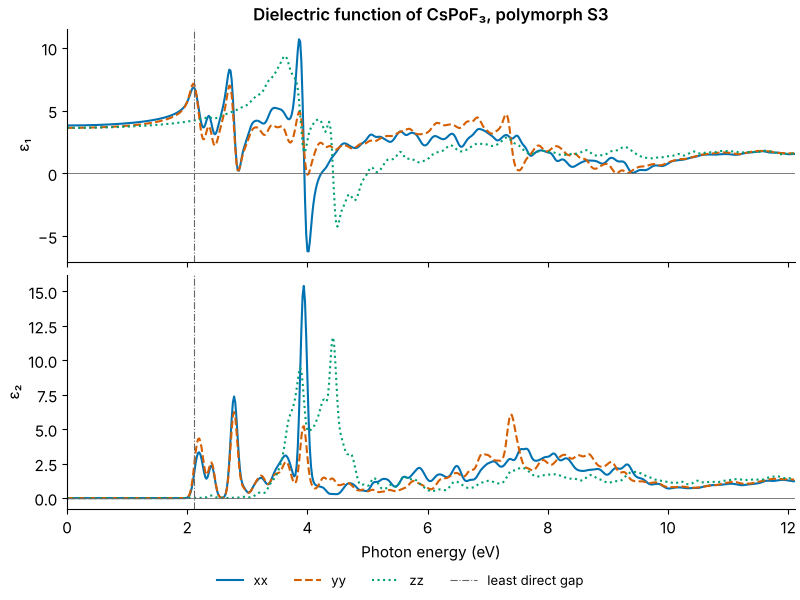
The real (top) and imaginary (bottom) diagonal parts of the dielectric tensor from independent transitions in r²SCAN+rVV10, moved up by 0.44 eV to HSE06's gap, smoothed by 0.05 eV.

The table gives the tensor that results, in the axes above, each value as a mean over 0.02 eV. The complex index is n + ik = √ε, the absorption coefficient is α = 4πk/λ, and the reflectance face on is |(√ε − 1)/(√ε + 1)|². In the table n, k and α are those of the mean of the tensor's diagonal, and R is the mean over its three principal polarisations.

| Energy (eV) | ε₁ xx | ε₁ yy | ε₁ zz | ε₁ xy | ε₁ xz | ε₁ yz | ε₂ xx | ε₂ yy | ε₂ zz | ε₂ xy | ε₂ xz | ε₂ yz | n | k | α (1/µm) | R (%) |
| --- | --- | --- | --- | --- | --- | --- | --- | --- | --- | --- | --- | --- | --- | --- | --- | --- |
| 0.0 | 3.82 | 3.63 | 3.63 | -0.84 | -0.03 | -0.17 | 0.00 | 0.00 | 0.00 | 0.00 | 0.00 | 0.00 | 1.921 | 0.000 | 0.00 | 9.8 |
| 0.5 | 3.86 | 3.67 | 3.65 | -0.87 | -0.03 | -0.18 | 0.00 | 0.00 | 0.00 | 0.00 | 0.00 | 0.00 | 1.930 | 0.000 | 0.00 | 10.0 |
| 1.0 | 4.00 | 3.80 | 3.73 | -0.98 | -0.02 | -0.19 | 0.00 | 0.00 | 0.00 | 0.00 | 0.00 | 0.00 | 1.959 | 0.000 | 0.00 | 10.4 |
| 1.2 | 4.09 | 3.89 | 3.77 | -1.06 | -0.02 | -0.20 | 0.00 | 0.00 | 0.00 | 0.00 | 0.00 | 0.00 | 1.979 | 0.000 | 0.00 | 10.6 |
| 1.3 | 4.15 | 3.95 | 3.80 | -1.11 | -0.02 | -0.21 | 0.00 | 0.00 | 0.00 | 0.00 | 0.00 | 0.00 | 1.992 | 0.000 | 0.00 | 10.8 |
| 1.4 | 4.22 | 4.02 | 3.83 | -1.17 | -0.02 | -0.21 | 0.00 | 0.00 | 0.00 | 0.00 | 0.00 | 0.00 | 2.007 | 0.000 | 0.00 | 11.0 |
| 1.5 | 4.31 | 4.11 | 3.87 | -1.25 | -0.02 | -0.22 | 0.00 | 0.00 | 0.00 | 0.00 | 0.00 | 0.00 | 2.024 | 0.000 | 0.00 | 11.2 |
| 1.6 | 4.42 | 4.23 | 3.91 | -1.35 | -0.01 | -0.23 | 0.00 | 0.00 | 0.00 | 0.00 | 0.00 | 0.00 | 2.046 | 0.000 | 0.00 | 11.5 |
| 1.7 | 4.56 | 4.38 | 3.95 | -1.49 | -0.01 | -0.25 | 0.00 | 0.00 | 0.00 | 0.00 | 0.00 | 0.00 | 2.073 | 0.000 | 0.00 | 11.8 |
| 1.8 | 4.75 | 4.59 | 4.00 | -1.67 | 0.00 | -0.26 | 0.00 | 0.00 | 0.00 | 0.00 | 0.00 | 0.00 | 2.109 | 0.000 | 0.00 | 12.3 |
| 1.9 | 5.03 | 4.91 | 4.06 | -1.96 | 0.01 | -0.28 | 0.00 | 0.00 | 0.00 | 0.00 | 0.00 | 0.00 | 2.161 | 0.000 | 0.00 | 12.9 |
| 2.0 | 5.55 | 5.53 | 4.13 | -2.51 | 0.03 | -0.32 | 0.00 | 0.00 | 0.00 | 0.00 | 0.00 | 0.00 | 2.252 | 0.000 | 0.00 | 13.9 |
| 2.1 | 7.78 | 8.41 | 4.21 | -5.01 | 0.10 | -0.42 | 0.00 | 0.00 | 0.00 | 0.00 | 0.00 | 0.00 | 2.608 | 0.000 | 0.00 | 17.2 |
| 2.2 | 4.51 | 3.94 | 4.30 | -1.16 | 0.02 | -0.33 | 3.75 | 4.87 | 0.02 | -4.26 | 0.10 | -0.12 | 2.165 | 0.664 | 14.81 | 17.7 |
| 2.3 | 3.03 | 1.97 | 4.39 | 0.55 | 0.14 | -0.47 | 0.22 | 0.25 | 0.00 | -0.23 | 0.00 | 0.00 | 1.770 | 0.044 | 1.03 | 7.7 |
| 2.4 | 4.85 | 3.74 | 4.44 | -1.21 | 0.03 | -0.32 | 5.41 | 5.98 | 0.46 | -5.63 | 1.50 | -1.61 | 2.260 | 0.874 | 21.26 | 19.8 |
| 2.5 | 3.66 | 2.83 | 4.45 | -0.14 | -0.42 | 0.08 | 0.00 | 0.00 | 0.00 | 0.00 | 0.00 | 0.00 | 1.910 | 0.000 | 0.00 | 9.7 |
| 2.6 | 5.23 | 4.36 | 4.64 | -1.65 | -0.31 | -0.07 | 0.00 | 0.00 | 0.00 | 0.00 | 0.00 | 0.00 | 2.178 | 0.000 | 0.00 | 13.3 |
| 2.7 | 8.63 | 7.42 | 4.82 | -4.82 | -0.43 | 0.02 | 0.00 | 0.00 | 0.00 | 0.00 | 0.00 | 0.00 | 2.638 | 0.000 | 0.00 | 17.9 |
| 2.8 | -2.69 | -1.99 | 4.99 | 5.46 | 0.19 | -0.60 | 8.49 | 7.16 | 0.05 | -7.74 | -0.59 | 0.55 | 1.634 | 1.602 | 45.47 | 28.0 |
| 2.9 | 2.29 | 2.04 | 5.31 | 1.07 | 0.05 | -0.52 | 0.74 | 0.65 | 0.05 | -0.69 | -0.02 | 0.03 | 1.797 | 0.133 | 3.91 | 10.3 |
| 3.0 | 2.72 | 2.33 | 5.40 | 0.71 | 0.11 | -0.63 | 0.14 | 0.14 | 0.04 | -0.13 | 0.01 | -0.01 | 1.868 | 0.028 | 0.87 | 8.8 |
| 3.1 | 4.39 | 3.84 | 5.94 | -0.78 | 0.14 | -0.76 | 1.00 | 0.99 | 0.09 | -0.98 | 0.17 | -0.20 | 2.180 | 0.160 | 5.02 | 14.0 |
| 3.2 | 4.46 | 3.98 | 6.34 | -0.86 | 0.14 | -0.75 | 1.65 | 1.83 | 0.62 | -1.66 | 0.58 | -0.70 | 2.241 | 0.305 | 9.89 | 15.7 |
| 3.3 | 3.40 | 2.30 | 6.92 | 0.60 | -0.44 | -0.34 | 1.42 | 1.46 | 0.14 | -1.41 | 0.11 | -0.13 | 2.065 | 0.244 | 8.15 | 14.6 |
| 3.4 | 5.45 | 4.42 | 7.44 | -1.42 | -0.62 | -0.16 | 1.20 | 1.23 | 1.04 | -1.13 | -0.26 | 0.09 | 2.414 | 0.239 | 8.23 | 17.1 |
| 3.5 | 5.29 | 3.64 | 8.45 | -0.90 | -0.07 | -1.02 | 2.23 | 1.67 | 1.49 | -1.72 | -0.31 | 0.10 | 2.436 | 0.368 | 13.06 | 18.1 |
| 3.6 | 5.44 | 4.37 | 8.99 | -1.34 | 1.07 | -1.99 | 3.51 | 2.55 | 2.07 | -2.85 | 0.71 | -0.88 | 2.558 | 0.529 | 19.31 | 20.0 |
| 3.7 | 4.46 | 2.10 | 7.37 | 0.57 | -1.46 | 0.37 | 2.50 | 2.36 | 8.01 | -2.19 | 1.89 | -2.79 | 2.342 | 0.916 | 34.34 | 21.5 |
| 3.8 | 5.98 | 3.36 | 6.44 | -0.71 | -0.77 | -0.23 | 0.69 | 0.62 | 7.96 | -0.39 | -0.63 | -0.94 | 2.383 | 0.648 | 24.95 | 19.5 |
| 3.9 | 24.66 | 8.42 | 0.91 | -10.46 | 0.77 | -0.86 | 6.41 | 3.23 | 16.12 | -3.82 | -1.57 | -0.93 | 3.574 | 1.201 | 47.47 | 35.6 |
| 4.0 | -11.00 | -1.57 | 4.40 | 8.52 | -0.92 | -0.01 | 0.55 | 0.27 | 3.11 | -0.10 | -0.60 | -0.36 | 0.385 | 1.695 | 68.70 | 41.9 |
| 4.1 | -2.00 | 1.10 | 4.44 | 3.31 | -1.01 | 0.36 | 0.56 | 0.27 | 2.58 | -0.20 | -0.57 | -0.13 | 1.186 | 0.478 | 19.88 | 38.4 |
| 4.2 | -0.26 | 2.64 | 4.53 | 2.02 | 0.79 | -1.13 | 0.80 | 0.92 | 5.48 | -0.45 | -0.99 | -0.65 | 1.678 | 0.714 | 30.41 | 26.1 |
| 4.3 | 0.09 | 1.40 | 0.26 | 2.31 | 0.67 | -0.66 | 0.69 | 1.75 | 10.72 | -0.80 | 0.09 | -1.46 | 1.583 | 1.386 | 60.41 | 32.8 |
| 4.4 | 1.43 | 2.58 | 10.33 | 1.46 | 0.28 | -1.51 | 0.35 | 1.81 | 13.44 | -0.34 | 0.16 | -3.66 | 2.433 | 1.068 | 47.64 | 20.1 |
| 4.5 | 1.83 | 2.08 | -4.78 | 1.32 | -0.06 | 1.69 | 0.18 | 0.54 | 3.50 | -0.09 | -0.03 | -1.01 | 0.759 | 0.928 | 42.35 | 24.9 |
| 4.6 | 2.57 | 2.27 | -3.25 | 0.98 | -0.12 | 1.62 | 0.77 | 0.92 | 4.58 | -0.46 | 0.16 | -1.02 | 1.158 | 0.902 | 42.04 | 22.6 |
| 4.7 | 2.12 | 2.03 | -0.15 | 1.30 | -0.44 | 1.04 | 1.28 | 1.39 | 4.01 | -0.92 | -0.08 | -0.88 | 1.401 | 0.794 | 37.84 | 18.1 |
| 4.8 | 1.91 | 2.08 | -2.59 | 1.52 | 0.31 | 1.01 | 1.18 | 0.72 | 2.38 | -0.56 | -0.91 | -0.13 | 0.992 | 0.720 | 35.02 | 25.9 |
| 4.9 | 2.71 | 2.84 | 0.04 | 1.07 | 0.19 | 0.46 | 0.46 | 0.44 | 0.56 | -0.01 | -0.11 | -0.25 | 1.377 | 0.178 | 8.83 | 10.8 |
| 5.0 | 2.73 | 2.45 | -0.18 | 1.14 | -0.09 | 1.12 | 0.25 | 0.18 | 0.45 | 0.07 | -0.01 | -0.15 | 1.296 | 0.114 | 5.77 | 21.6 |
| 5.1 | 2.83 | 2.22 | 0.21 | 1.31 | -0.69 | 1.20 | 1.65 | 0.79 | 2.20 | -0.60 | -1.21 | 0.29 | 1.431 | 0.540 | 27.93 | 20.6 |
| 5.2 | 3.29 | 2.93 | 0.17 | 1.05 | 0.30 | 0.73 | 1.05 | 0.37 | 0.53 | -0.13 | -0.31 | 0.04 | 1.476 | 0.221 | 11.65 | 12.3 |
| 5.3 | 2.85 | 3.08 | 1.00 | 0.88 | 0.48 | 0.30 | 1.16 | 0.28 | 0.51 | -0.18 | 0.03 | -0.01 | 1.535 | 0.211 | 11.34 | 6.1 |
| 5.4 | 2.27 | 2.82 | 1.04 | 1.55 | 0.06 | 0.84 | 0.66 | 0.38 | 1.00 | -0.11 | -0.09 | -0.10 | 1.448 | 0.235 | 12.87 | 7.6 |
| 5.5 | 3.13 | 3.21 | 1.54 | 1.08 | -0.35 | 0.60 | 0.64 | 0.47 | 0.44 | 0.31 | 0.11 | -0.02 | 1.628 | 0.159 | 8.84 | 6.4 |
| 5.6 | 3.10 | 3.46 | 1.43 | 0.98 | 0.05 | 0.86 | 2.23 | 0.73 | 2.43 | -0.40 | -0.84 | -0.03 | 1.715 | 0.524 | 29.75 | 12.5 |
| 5.7 | 3.37 | 3.79 | 1.58 | 1.36 | -0.12 | 1.10 | 1.21 | 1.15 | 1.28 | 0.11 | -0.58 | 0.04 | 1.743 | 0.348 | 20.12 | 9.6 |
| 5.8 | 3.50 | 3.05 | 1.33 | 0.83 | -0.10 | 0.62 | 1.83 | 0.90 | 1.53 | 0.51 | -0.61 | 0.26 | 1.675 | 0.424 | 24.91 | 8.6 |
| 5.9 | 2.09 | 2.91 | 0.84 | 0.88 | 0.54 | 0.13 | 1.99 | 0.74 | 0.77 | 0.09 | -0.32 | 0.26 | 1.452 | 0.402 | 24.04 | 7.1 |
| 6.0 | 2.19 | 3.03 | 1.00 | 0.52 | 0.23 | 0.62 | 1.10 | 0.74 | 0.69 | 0.17 | -0.12 | -0.02 | 1.469 | 0.287 | 17.45 | 6.0 |
| 6.1 | 3.24 | 3.87 | 1.65 | 0.61 | 0.29 | 0.62 | 1.35 | 0.65 | 0.56 | 0.03 | -0.05 | 0.18 | 1.727 | 0.247 | 15.25 | 7.8 |
| 6.2 | 2.89 | 3.86 | 1.61 | 0.79 | 0.43 | 0.41 | 1.64 | 1.42 | 0.60 | -0.70 | -0.09 | 0.25 | 1.708 | 0.356 | 22.39 | 9.0 |
| 6.3 | 2.62 | 3.74 | 1.77 | 1.15 | 0.12 | 0.74 | 1.39 | 1.13 | 0.30 | 0.04 | -0.08 | 0.03 | 1.670 | 0.282 | 17.99 | 7.4 |
| 6.4 | 3.37 | 3.95 | 2.44 | 0.72 | 0.01 | 0.67 | 1.78 | 1.62 | 1.19 | -0.14 | -0.39 | 0.47 | 1.850 | 0.413 | 26.79 | 10.8 |
| 6.5 | 2.17 | 3.63 | 1.70 | 1.14 | 0.38 | 0.41 | 2.93 | 1.87 | 1.14 | 0.08 | -0.08 | 0.38 | 1.687 | 0.587 | 38.68 | 11.6 |
| 6.6 | 2.16 | 3.88 | 1.73 | 1.19 | 0.11 | 0.36 | 1.19 | 1.47 | 0.95 | 0.14 | 0.27 | 0.52 | 1.650 | 0.364 | 24.38 | 7.8 |
| 6.7 | 2.97 | 4.11 | 2.12 | 1.29 | -0.09 | 0.42 | 1.53 | 2.67 | 0.78 | 0.40 | -0.25 | 0.00 | 1.811 | 0.459 | 31.14 | 10.2 |
| 6.8 | 3.34 | 4.24 | 2.38 | 1.07 | 0.46 | 0.49 | 1.04 | 1.93 | 0.74 | 0.36 | -0.13 | 0.32 | 1.853 | 0.333 | 22.96 | 9.7 |
| 6.9 | 3.45 | 3.64 | 2.37 | 0.91 | 0.43 | 0.33 | 2.14 | 3.78 | 1.11 | 0.46 | 0.13 | 0.99 | 1.881 | 0.623 | 43.60 | 12.9 |
| 7.0 | 3.19 | 3.65 | 2.44 | 1.37 | 0.62 | 0.24 | 2.93 | 3.43 | 1.30 | 0.40 | 0.39 | 0.56 | 1.884 | 0.677 | 48.06 | 14.0 |
| 7.1 | 3.21 | 3.54 | 2.18 | 1.13 | 0.05 | 0.10 | 3.44 | 2.30 | 1.04 | 0.46 | 0.54 | 0.32 | 1.833 | 0.617 | 44.39 | 12.5 |
| 7.2 | 2.61 | 3.68 | 2.37 | 1.25 | 0.06 | 0.12 | 2.12 | 2.82 | 1.01 | 0.53 | 0.13 | 0.23 | 1.787 | 0.554 | 40.42 | 11.4 |
| 7.3 | 2.92 | 5.11 | 2.94 | 1.65 | 0.24 | 0.66 | 2.23 | 2.24 | 1.21 | 1.07 | 0.19 | 0.27 | 1.972 | 0.480 | 35.55 | 12.2 |
| 7.4 | 2.54 | 1.72 | 2.34 | -0.60 | -0.18 | 0.14 | 2.54 | 5.58 | 2.12 | 2.05 | 0.42 | 1.43 | 1.769 | 0.965 | 72.39 | 17.0 |
| 7.5 | 4.36 | 0.79 | 2.58 | 0.11 | 0.07 | -0.09 | 3.76 | 3.93 | 2.20 | 1.69 | 0.71 | 0.69 | 1.839 | 0.897 | 68.18 | 16.9 |
| 7.6 | 1.52 | 0.73 | 1.73 | 0.30 | 0.09 | -0.60 | 3.15 | 2.14 | 2.24 | -0.06 | -0.34 | 0.44 | 1.443 | 0.870 | 66.99 | 14.9 |
| 7.7 | 0.05 | 1.15 | 1.38 | -0.42 | -0.24 | -0.24 | 3.23 | 2.19 | 1.66 | 1.00 | -0.30 | -0.05 | 1.298 | 0.909 | 70.92 | 14.8 |
| 7.8 | 1.46 | 2.12 | 1.56 | -0.21 | -0.04 | 0.01 | 2.73 | 1.97 | 1.41 | -0.23 | -0.09 | 0.17 | 1.479 | 0.689 | 54.47 | 10.7 |
| 7.9 | 1.90 | 2.06 | 1.77 | 0.73 | 0.14 | -0.17 | 2.94 | 2.82 | 1.63 | 0.22 | -0.25 | 0.21 | 1.585 | 0.777 | 62.22 | 13.3 |
| 8.0 | 1.51 | 1.73 | 1.81 | 0.40 | 0.33 | -0.06 | 3.16 | 2.65 | 1.87 | 1.05 | -0.08 | 0.25 | 1.541 | 0.831 | 67.37 | 13.5 |
| 8.1 | 1.37 | 2.24 | 1.80 | 0.06 | 0.25 | -0.05 | 4.42 | 2.60 | 1.67 | 1.32 | 0.28 | 0.35 | 1.615 | 0.897 | 73.65 | 14.8 |
| 8.2 | 1.14 | 1.94 | 1.44 | 0.28 | -0.05 | -0.23 | 2.43 | 2.98 | 1.58 | 0.80 | 0.08 | 0.30 | 1.462 | 0.796 | 66.14 | 12.4 |
| 8.3 | 1.04 | 1.47 | 1.46 | -0.14 | -0.05 | -0.15 | 3.16 | 3.28 | 1.48 | 0.83 | 0.05 | -0.08 | 1.462 | 0.902 | 75.90 | 14.5 |
| 8.4 | 0.37 | 1.40 | 1.65 | -0.38 | 0.03 | -0.05 | 2.51 | 2.58 | 1.38 | 0.87 | 0.05 | -0.04 | 1.337 | 0.806 | 68.60 | 12.8 |
| 8.5 | 0.73 | 1.22 | 1.48 | -0.48 | 0.04 | -0.03 | 1.92 | 3.43 | 1.32 | 0.90 | -0.02 | 0.13 | 1.350 | 0.824 | 71.02 | 12.6 |
| 8.6 | 0.93 | 1.12 | 1.87 | -0.81 | -0.01 | -0.01 | 1.96 | 2.88 | 1.22 | 0.31 | 0.02 | 0.02 | 1.362 | 0.741 | 64.59 | 12.4 |
| 8.7 | 0.80 | 0.28 | 1.60 | -0.11 | 0.22 | 0.03 | 2.15 | 3.60 | 1.70 | -0.23 | -0.03 | 0.31 | 1.329 | 0.934 | 82.36 | 15.7 |
| 8.8 | 1.05 | 0.24 | 1.36 | -0.35 | 0.07 | -0.15 | 2.11 | 2.60 | 1.37 | 0.58 | 0.24 | 0.29 | 1.245 | 0.814 | 72.65 | 13.0 |
| 8.9 | 0.64 | 0.56 | 1.42 | -0.08 | -0.10 | -0.19 | 2.01 | 2.19 | 1.41 | -0.03 | -0.02 | 0.24 | 1.211 | 0.773 | 69.70 | 12.3 |
| 9.0 | 1.23 | 0.96 | 1.57 | -0.01 | 0.04 | -0.29 | 1.51 | 2.30 | 1.04 | 0.21 | 0.00 | 0.22 | 1.285 | 0.629 | 57.35 | 9.0 |
| 9.1 | 1.37 | 0.13 | 1.86 | 0.28 | -0.05 | -0.20 | 2.34 | 2.70 | 1.32 | 0.03 | 0.13 | 0.06 | 1.327 | 0.799 | 73.71 | 14.0 |
| 9.2 | 0.89 | 0.20 | 1.84 | 0.24 | 0.10 | -0.19 | 1.85 | 1.52 | 1.10 | 0.30 | -0.04 | 0.10 | 1.175 | 0.634 | 59.15 | 11.1 |
| 9.3 | 1.07 | -0.13 | 2.19 | -0.21 | 0.06 | -0.39 | 2.34 | 2.16 | 1.58 | 0.38 | 0.18 | 0.10 | 1.288 | 0.786 | 74.12 | 14.7 |
| 9.4 | -0.10 | 0.32 | 1.80 | -0.19 | -0.06 | -0.16 | 1.77 | 1.25 | 2.14 | 0.29 | 0.02 | -0.11 | 1.122 | 0.766 | 72.99 | 14.6 |
| 9.5 | 0.26 | 0.51 | 1.31 | -0.23 | -0.01 | -0.04 | 1.41 | 1.22 | 1.93 | 0.27 | 0.16 | -0.13 | 1.087 | 0.700 | 67.39 | 11.4 |
| 9.6 | 0.21 | 0.50 | 1.10 | -0.33 | -0.10 | -0.18 | 1.38 | 1.16 | 1.51 | 0.15 | 0.00 | -0.07 | 1.020 | 0.662 | 64.37 | 11.2 |
| 9.7 | 0.44 | 0.68 | 1.14 | -0.25 | 0.02 | -0.05 | 0.89 | 1.07 | 1.51 | 0.07 | 0.07 | -0.10 | 1.033 | 0.559 | 54.99 | 8.0 |
| 9.8 | 0.67 | 0.78 | 1.29 | -0.13 | 0.00 | 0.05 | 1.04 | 1.23 | 1.17 | 0.12 | 0.04 | -0.12 | 1.090 | 0.525 | 52.15 | 6.5 |
| 9.9 | 0.50 | 0.63 | 1.19 | -0.15 | -0.07 | -0.01 | 0.96 | 0.91 | 1.17 | -0.02 | 0.06 | -0.04 | 1.012 | 0.500 | 50.15 | 6.6 |
| 10.0 | 0.78 | 0.86 | 1.39 | -0.09 | -0.02 | 0.07 | 0.67 | 0.82 | 1.29 | 0.05 | 0.07 | -0.04 | 1.091 | 0.425 | 43.10 | 4.4 |
| 10.1 | 0.97 | 0.99 | 1.34 | -0.01 | -0.02 | 0.04 | 0.70 | 0.74 | 0.94 | 0.09 | -0.01 | 0.05 | 1.106 | 0.357 | 36.50 | 3.1 |
| 10.2 | 1.11 | 1.20 | 1.96 | -0.04 | 0.02 | 0.14 | 0.74 | 0.79 | 1.15 | 0.13 | -0.02 | 0.12 | 1.246 | 0.358 | 37.03 | 3.9 |
| 10.3 | 1.15 | 1.12 | 1.53 | -0.06 | 0.07 | -0.04 | 0.74 | 0.81 | 1.05 | 0.13 | 0.09 | 0.13 | 1.183 | 0.366 | 38.26 | 3.5 |
| 10.4 | 1.33 | 1.28 | 1.74 | -0.10 | -0.09 | -0.07 | 0.77 | 0.74 | 0.93 | 0.12 | -0.02 | 0.04 | 1.247 | 0.326 | 34.34 | 3.4 |
| 10.5 | 1.42 | 1.43 | 1.55 | -0.11 | 0.00 | -0.05 | 0.72 | 0.79 | 1.48 | 0.13 | -0.06 | 0.01 | 1.274 | 0.392 | 41.66 | 4.4 |
| 10.6 | 1.48 | 1.51 | 1.60 | -0.03 | 0.04 | -0.03 | 0.86 | 0.87 | 1.10 | 0.09 | 0.06 | 0.06 | 1.291 | 0.367 | 39.39 | 4.1 |
| 10.7 | 1.52 | 1.59 | 1.63 | -0.09 | -0.03 | -0.03 | 0.90 | 0.91 | 1.19 | 0.12 | 0.02 | 0.01 | 1.313 | 0.381 | 41.28 | 4.5 |
| 10.8 | 1.51 | 1.66 | 1.68 | -0.03 | 0.01 | -0.07 | 0.93 | 0.95 | 1.19 | 0.08 | 0.00 | 0.01 | 1.328 | 0.385 | 42.09 | 4.6 |
| 10.9 | 1.56 | 1.73 | 1.82 | -0.05 | 0.05 | 0.03 | 0.95 | 1.03 | 1.24 | 0.12 | 0.06 | 0.01 | 1.364 | 0.394 | 43.53 | 5.0 |
| 11.0 | 1.54 | 1.64 | 1.73 | -0.06 | -0.03 | 0.00 | 0.98 | 1.06 | 1.28 | 0.15 | 0.05 | 0.05 | 1.343 | 0.412 | 45.93 | 5.1 |
| 11.1 | 1.46 | 1.57 | 1.76 | -0.08 | -0.06 | -0.01 | 1.02 | 1.25 | 1.35 | 0.18 | 0.03 | 0.04 | 1.341 | 0.449 | 50.50 | 5.6 |
| 11.2 | 1.50 | 1.50 | 1.68 | -0.14 | -0.03 | -0.07 | 0.89 | 1.04 | 1.29 | 0.13 | 0.03 | 0.05 | 1.313 | 0.408 | 46.36 | 4.9 |
| 11.3 | 1.67 | 1.63 | 1.66 | -0.11 | -0.13 | -0.06 | 0.95 | 1.05 | 1.30 | 0.11 | 0.03 | 0.03 | 1.349 | 0.408 | 46.73 | 5.2 |
| 11.4 | 1.68 | 1.79 | 1.83 | -0.12 | -0.09 | -0.06 | 0.97 | 1.00 | 1.35 | 0.05 | -0.07 | 0.00 | 1.388 | 0.398 | 46.01 | 5.3 |
| 11.5 | 1.71 | 1.79 | 1.64 | -0.06 | 0.03 | 0.01 | 1.09 | 1.21 | 1.35 | 0.08 | -0.08 | 0.07 | 1.381 | 0.440 | 51.28 | 5.8 |
| 11.6 | 1.81 | 1.77 | 1.88 | -0.09 | -0.04 | -0.02 | 1.25 | 1.27 | 1.33 | 0.11 | -0.08 | 0.03 | 1.423 | 0.451 | 53.04 | 6.3 |
| 11.7 | 1.62 | 1.75 | 1.71 | -0.08 | 0.05 | -0.05 | 1.20 | 1.38 | 1.51 | 0.09 | -0.05 | 0.04 | 1.392 | 0.491 | 58.25 | 6.6 |
| 11.8 | 1.66 | 1.67 | 1.68 | -0.13 | 0.08 | -0.04 | 1.24 | 1.35 | 1.63 | 0.05 | -0.10 | 0.04 | 1.388 | 0.508 | 60.71 | 6.9 |
| 11.9 | 1.59 | 1.60 | 1.49 | -0.03 | 0.07 | -0.01 | 1.33 | 1.36 | 1.41 | 0.02 | 0.05 | 0.00 | 1.348 | 0.507 | 61.19 | 6.6 |
| 12.0 | 1.51 | 1.63 | 1.57 | -0.12 | 0.01 | -0.09 | 1.27 | 1.40 | 1.48 | 0.14 | 0.08 | 0.07 | 1.352 | 0.512 | 62.29 | 6.7 |
| 12.1 | 1.58 | 1.63 | 1.62 | -0.12 | -0.02 | -0.10 | 1.23 | 1.34 | 1.42 | 0.08 | 0.03 | 0.06 | 1.359 | 0.489 | 59.94 | 6.4 |
| 12.5 | 1.57 | 1.46 | 1.48 | -0.19 | -0.01 | -0.15 | 1.21 | 1.33 | 1.38 | 0.02 | 0.05 | 0.02 | 1.322 | 0.494 | 62.63 | 6.3 |
| 13.0 | 1.63 | 1.51 | 1.63 | -0.06 | -0.07 | -0.05 | 1.21 | 1.36 | 1.36 | -0.08 | 0.02 | -0.07 | 1.352 | 0.485 | 63.85 | 6.2 |
| 13.5 | 1.81 | 1.81 | 1.70 | -0.04 | -0.01 | 0.05 | 1.37 | 1.42 | 1.47 | 0.04 | -0.03 | -0.05 | 1.423 | 0.500 | 68.42 | 7.0 |
| 14.0 | 1.96 | 1.91 | 1.88 | -0.09 | 0.02 | 0.08 | 1.49 | 1.47 | 1.52 | 0.06 | 0.06 | 0.04 | 1.474 | 0.506 | 71.82 | 7.6 |
| 14.5 | 1.87 | 1.84 | 1.69 | -0.08 | 0.01 | -0.03 | 2.01 | 1.92 | 2.27 | -0.14 | -0.05 | 0.01 | 1.506 | 0.686 | 100.85 | 10.8 |
| 15.0 | 1.73 | 1.73 | 1.51 | 0.02 | 0.03 | -0.04 | 2.51 | 2.72 | 2.26 | -0.04 | 0.00 | 0.03 | 1.525 | 0.819 | 124.50 | 13.4 |
| 15.5 | 0.60 | 0.57 | 0.44 | -0.03 | -0.08 | -0.09 | 2.40 | 2.57 | 2.22 | 0.00 | 0.13 | -0.15 | 1.224 | 0.979 | 153.81 | 17.1 |
| 16.0 | 0.23 | 0.41 | 0.45 | -0.10 | -0.02 | 0.09 | 2.64 | 2.28 | 2.16 | -0.05 | -0.03 | 0.05 | 1.174 | 1.006 | 163.20 | 18.2 |
| 16.5 | 0.11 | 0.14 | 0.30 | -0.13 | -0.09 | -0.06 | 2.09 | 1.95 | 2.02 | 0.06 | 0.09 | -0.02 | 1.052 | 0.961 | 160.68 | 18.1 |
| 17.0 | 0.06 | -0.05 | -0.13 | -0.06 | 0.01 | -0.08 | 1.75 | 2.00 | 1.83 | -0.05 | -0.04 | -0.06 | 0.954 | 0.975 | 167.95 | 20.0 |
| 17.5 | -0.20 | -0.03 | -0.09 | 0.10 | 0.02 | 0.12 | 1.53 | 1.41 | 1.37 | -0.05 | -0.01 | 0.09 | 0.817 | 0.879 | 155.95 | 19.9 |
| 18.0 | 0.12 | 0.17 | -0.07 | 0.01 | -0.10 | -0.07 | 1.27 | 1.29 | 1.13 | -0.03 | -0.02 | 0.07 | 0.808 | 0.762 | 138.93 | 16.3 |
| 18.5 | -0.08 | -0.19 | -0.09 | -0.05 | 0.05 | -0.07 | 1.36 | 1.16 | 1.04 | -0.08 | -0.01 | -0.03 | 0.733 | 0.809 | 151.75 | 20.1 |
| 19.0 | -0.18 | -0.15 | 0.01 | -0.02 | 0.07 | -0.02 | 1.00 | 0.95 | 0.92 | 0.00 | -0.03 | -0.02 | 0.654 | 0.732 | 141.01 | 20.0 |
| 19.5 | -0.01 | -0.06 | 0.09 | 0.00 | 0.00 | -0.05 | 0.80 | 0.86 | 0.81 | -0.03 | -0.01 | -0.01 | 0.644 | 0.641 | 126.67 | 17.3 |
| 20.0 | 0.05 | 0.00 | 0.08 | 0.04 | 0.02 | 0.00 | 0.71 | 0.68 | 0.69 | -0.03 | -0.01 | 0.00 | 0.606 | 0.570 | 115.56 | 16.6 |
| 20.5 | 0.07 | 0.07 | 0.13 | 0.03 | 0.02 | 0.00 | 0.61 | 0.61 | 0.56 | -0.02 | 0.00 | 0.00 | 0.589 | 0.503 | 104.49 | 15.2 |
| 21.0 | 0.19 | 0.16 | 0.22 | 0.01 | 0.01 | 0.01 | 0.56 | 0.55 | 0.55 | 0.02 | 0.01 | 0.01 | 0.624 | 0.446 | 94.93 | 12.0 |
| 21.5 | 0.26 | 0.26 | 0.32 | 0.00 | 0.02 | 0.00 | 0.50 | 0.52 | 0.52 | 0.04 | 0.00 | -0.01 | 0.658 | 0.392 | 85.33 | 9.4 |
| 22.0 | 0.32 | 0.30 | 0.33 | -0.03 | -0.01 | -0.01 | 0.49 | 0.50 | 0.48 | 0.02 | 0.01 | -0.01 | 0.670 | 0.366 | 81.57 | 8.3 |
| 22.5 | 0.36 | 0.35 | 0.36 | 0.00 | 0.02 | 0.00 | 0.53 | 0.50 | 0.50 | -0.02 | 0.00 | -0.01 | 0.701 | 0.363 | 82.68 | 7.3 |
| 23.0 | 0.29 | 0.29 | 0.35 | -0.02 | 0.00 | 0.01 | 0.50 | 0.51 | 0.52 | 0.02 | 0.03 | 0.02 | 0.674 | 0.380 | 88.53 | 8.5 |

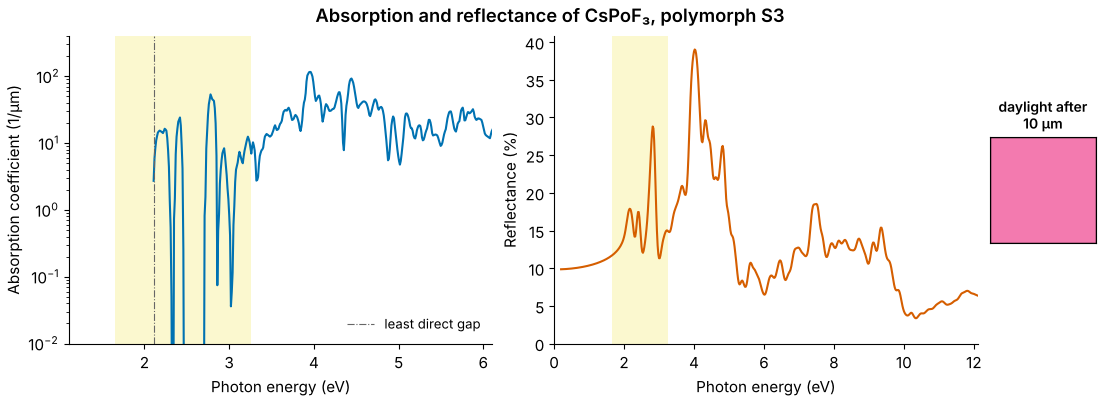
The absorption coefficient of the mean permittivity (left), and the reflectance face on as a mean over polarisations, smoothed by 0.05 eV (middle), moved up by 0.44 eV to HSE06's gap. Yellow marks the visible range. The square is the colour of daylight after 10 µm of the crystal, with no loss to reflection.

Daylight that has passed 10 µm of the crystal has the CIELAB coordinates L* 67, a* 52, b* -6, which is purple-red. With no shift it has L* 79, a* 1, b* 97, which is yellow. Daylight and the eye are the CIE's standards, D65 and the observer of 1931.

These are the most prominent peaks of the mean ε₂ between bands below 12 eV, after smoothing by 0.1 eV. The shares are those of the transitions within 0.25 eV of each, by the shells on which they start and end.

| Energy (eV) | ε₂ | Largest shares |
| --- | --- | --- |
| 2.22 | 1.78 | Po p → Po p 57% and F p → Po p 12% |
| 2.78 | 2.57 | Po p → Po p 59%, F p → Po p 10% and Po p → F p 8% |
| 3.92 | 6.35 | Po p → Po p 46%, F p → Po p 14% and Po p → F p 14% |
| 4.40 | 3.44 | Po p → Po p 38%, Po p → F p 16% and F p → Po p 13% |
| 5.78 | 1.39 | Po p → Po p 28%, F p → Po p 26% and Po p → F p 11% |
| 7.44 | 3.19 | F p → Po p 40% and F p → F p 17% |

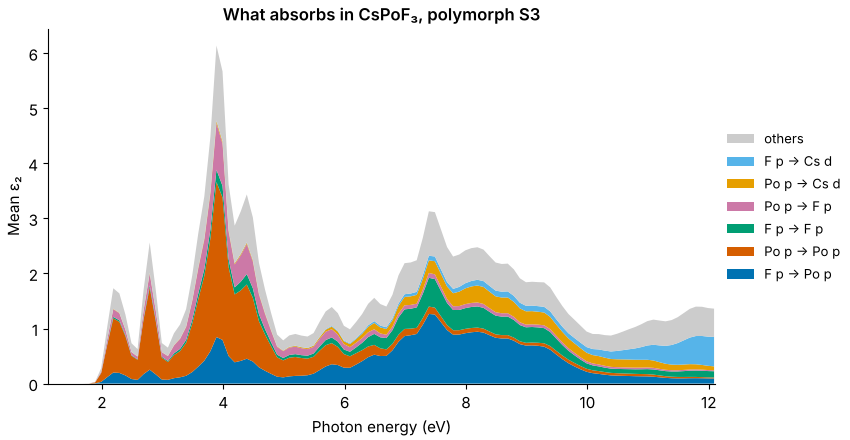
The mean ε₂, moved up by 0.44 eV to HSE06's gap, smoothed by 0.1 eV and split by the shells on which its transitions start and end. The shares are those at the coarser mesh's points, by the states' weights in the atoms' spheres.

#### Energy loss and films

A fast electron loses energy in proportion to −Im(1/ε), which peaks at a plasmon, where ε₁ passes through zero. A peak at which ε₁ stays far from zero comes from transitions between bands, and the main plasmon can lie above the range shown. Local fields, which are left out, move such peaks, and transitions above 30 eV count here only by their static part.

A free-standing film of thickness d passes the share |(1 − r²) e^(iδ) / (1 − r² e^(2iδ))|² of the light, with r = (√ε − 1)/(√ε + 1) and δ = 2π √ε d/λ. The table gives it in %, for the mean permittivity.

| Wavelength (nm) | 50 nm | 200 nm | 1000 nm |
| --- | --- | --- | --- |
| 193 | 19.4 | 0.2 | 0.0 |
| 248 | 71.0 | 30.2 | 0.3 |
| 355 | 34.8 | 5.3 | 0.0 |
| 405 | 56.6 | 69.2 | 20.6 |
| 486 | 63.1 | 70.7 | 61.9 |
| 589 | 42.3 | 48.8 | 13.5 |
| 656 | 65.5 | 66.8 | 59.5 |
| 1064 | 85.9 | 78.0 | 75.1 |
| 1550 | 93.0 | 66.2 | 66.2 |
| 2500 | 97.2 | 74.7 | 67.2 |

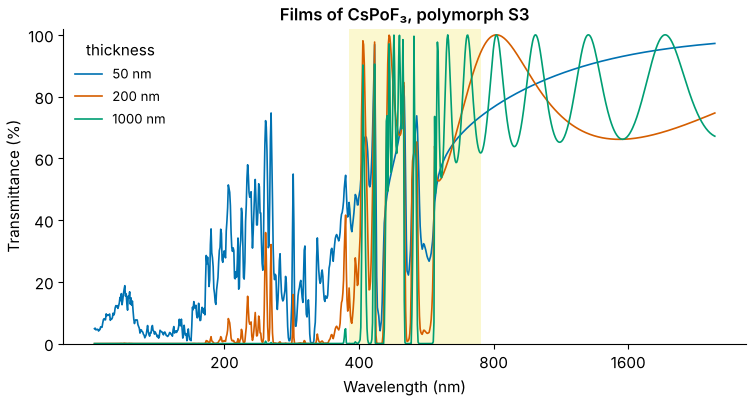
The transmittance of free-standing films of fine grains, with their interference fringes, moved up by 0.44 eV to HSE06's gap. Yellow marks the visible range.

#### Refractive index

Under the gap the principal indices are the roots of the tensor's eigenvalues, and the birefringence is the greatest less the least. The lattice's part, which lowers the index in the infrared, is left out.

| Wavelength (nm) | Least | Middle | Greatest | Mean | Birefringence |
| --- | --- | --- | --- | --- | --- |
| 656 | 1.725 | 2.019 | 2.622 | 2.122 | 0.897 |
| 1064 | 1.700 | 1.945 | 2.243 | 1.963 | 0.542 |
| 1550 | 1.694 | 1.925 | 2.184 | 1.934 | 0.490 |
| 2500 | 1.690 | 1.915 | 2.156 | 1.921 | 0.466 |
| 5000 | 1.689 | 1.910 | 2.144 | 1.915 | 0.456 |

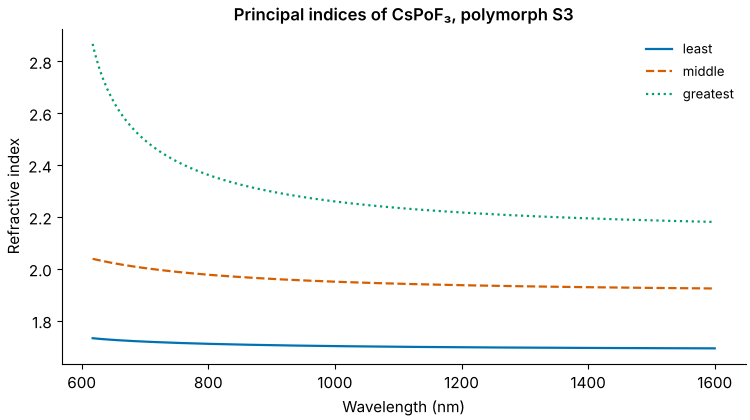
The three principal refractive indices where the crystal doesn't absorb by direct transitions, moved up by 0.44 eV to HSE06's gap. The lattice's part is left out.

Up to 1.58 eV the mean permittivity fits Sellmeier's form n² = 2.7391 + 0.9535 λ²/(λ² − 0.20384), with λ in µm, and misses by 6.0e-04 as a root mean square. From it come the group index, n − λ dn/dλ, and the dispersion of the group velocity, λ³/(2πc²) d²n/dλ². The lattice's part, which turns the dispersion negative in the infrared, is left out.

| Wavelength (nm) | Index | Group index | Dispersion (fs²/mm) |
| --- | --- | --- | --- |
| 1064 | 1.975 | 2.105 | 929 |
| 1550 | 1.944 | 1.994 | 456 |
| 2500 | 1.930 | 1.947 | 238 |

#### Excitons

The gap is indirect, so this is the exciton between the two band edges, and not the one that light makes directly. The band structure's run gave the edges' curvatures along x, y and z, as inverse masses in units of the free electron's: 0.782, 0.955, 0.000 for holes and 0.142, 0.031, 0.068 for electrons. Their means are 0.579 and 0.080, so the reduced mass is μ = 1/(0.579 + 0.080) = 1.517. With the electronic permittivity ε = 3.69, the hydrogen model binds an exciton by 13.606 eV × μ/ε² = 1514 meV, at a radius of 0.529 Å × ε/μ = 1.3 Å. That radius is under 8 Å, the least at which the model is trusted here, so the number only says that the exciton is tightly bound.

#### As a solar absorber

A film of thickness d with a mirror behind it absorbs the share 1 − exp(−2αd) of each energy in the standard spectrum AM1.5G (ASTM G173, 1000 W/m²), which gives its short-circuit current J. Its dark current is taken as the emission of a perfect absorber with its gap of 2.1020 eV, without spin–orbit coupling, at 300 K: J₀ = 2πq (kT)³ (x² + 2x + 2) exp(−x)/(h³c²) = 9.04e-30 mA/cm², with q the electron's charge and x the gap over kT. So a weak edge lowers the current, and isn't allowed to raise the open-circuit voltage, V = kT ln(J/J₀ + 1)/q. The efficiency is the greatest power on the diode's curve, J × V × the fill factor, over the sunlight's. All the sunlight above the gap would give 12.4 mA/cm² and 20.6%, which is Shockley and Queisser's limit. Defects, reflection and transport are left out.

| Thickness (nm) | J (mA/cm²) | Share of the light above the gap (%) | V (V) | Fill factor | Efficiency (%) |
| --- | --- | --- | --- | --- | --- |
| 50 | 5.35 | 43 | 1.772 | 0.925 | 8.8 |
| 100 | 6.80 | 55 | 1.778 | 0.925 | 11.2 |
| 200 | 7.75 | 62 | 1.782 | 0.925 | 12.8 |
| 500 | 8.44 | 68 | 1.784 | 0.925 | 13.9 |
| 1000 | 8.77 | 71 | 1.785 | 0.925 | 14.5 |
| 2000 | 9.01 | 72 | 1.786 | 0.925 | 14.9 |
| 5000 | 9.18 | 74 | 1.786 | 0.925 | 15.2 |

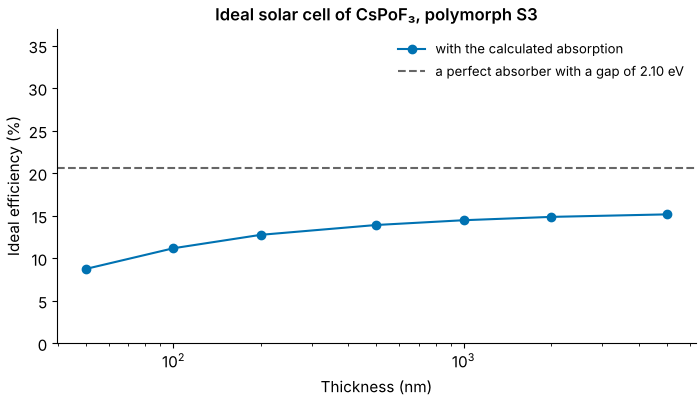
An ideal solar cell's efficiency against the film's thickness, with two passes of the light and a perfect absorber's dark current.

#### Error bars

Each value was found again from the coarser mesh's spectrum, and with the gap raised by its own error bar. Its error bar is the root of the sum of the two changes' squares. That covers the sampling of the Brillouin zone alone, and not along a₃, where both meshes have the same count. The last column has each value with r²SCAN+rVV10's own gap, and so shows how much it hangs on the functional. Neither covers excitons, local fields or the lattice's motion.

|  | Finer mesh | Coarser mesh | Gap raised by its error bar | ± | With no shift |
| --- | --- | --- | --- | --- | --- |
| Mean electronic permittivity after the shift | 3.692 | 3.709 | 3.690 | 0.018 | 3.941 |
| Least principal permittivity | 2.850 | 2.850 | 2.849 | 0.001 | 2.947 |
| Greatest principal permittivity | 4.582 | 4.645 | 4.578 | 0.063 | 5.016 |
| Mean index at 1064 nm | 1.9628 | 1.9677 | 1.9621 | 0.0049 | 2.0596 |
| Birefringence at 1064 nm without local fields | 0.5424 | 0.5597 | 0.5413 | 0.0174 | 0.6982 |
| Energy at which absorption first reaches 1 per µm (eV) | 2.108 | 2.108 | 2.113 | 0.004 | 1.671 |
| Absorption 0.5 eV above the least direct gap (1/µm) | 0.00 | 0.00 | 0.00 | 0.00 | 0.00 |
| Absorption 1 eV above the least direct gap (1/µm) | 6.05 | 2.44 | 6.37 | 3.62 | 5.35 |
| Ideal solar efficiency of a 500 nm film (%) | 13.92 | 15.57 | 13.69 | 1.67 | 19.92 |
| Ideal solar efficiency of a 2 µm film (%) | 14.87 | 16.16 | 14.56 | 1.33 | 21.02 |
| Solar limit of a perfect absorber with the same gap (%) | 20.65 | 20.65 | 20.56 | 0.09 | 29.64 |
| Reflectance at 589 nm (%) | 17.35 | 17.34 | 17.18 | 0.17 | 11.86 |

The error bar of HSE06's gaps is the 0.0044 eV between its two meshes, and covers the mesh alone.

#### Limits

The shift rests on HSE06. Another hybrid can give another gap, which the error bars don't cover.

The exciton's radius is too small for the hydrogen model, so its binding is only a rough size.

Local fields differ between the axes, so they can change the birefringence by far more than its error bar here. A self-consistent response to a field includes them, and this spectrum doesn't.



Further known sources of error: the limited number of empty bands.

## Carrier masses of CsPoF3 (S3)

The bands are VASP's, in r²SCAN, with a Hubbard U where the polymorph has one.

The values are those of state S3, which stands for the polymorph.

### The bands

The cell, in Å, is the one relaxed in r²SCAN+rVV10, with 40 atoms. Tensors below are in its Cartesian frame, directions in square brackets are the nearest short multiples of its vectors, within 8°, and k-points are fractions of its reciprocal vectors.

```
    9.4373     0.0000     0.0000
    0.7975     9.4663     0.0000
    2.1145     1.9389    11.0412
```

The density was found in r²SCAN without spin–orbit coupling, in VASP, with plane waves to 500 eV on a 3×3×3 mesh. rVV10, which serves the forces, is left out.

VASP printed these iterations, with the energy, its change and the residuals:

```
       N       E                     dE             d eps       ncg     rms          rms(c)
DAV:   1    -0.858125999089E+03   -0.85813E+03   -0.74181E+00  9568   0.168E+01    0.380E+00
DAV:   2    -0.858097593361E+03    0.28406E-01   -0.92627E-01 11312   0.620E+00    0.318E+00
DAV:   3    -0.858074591707E+03    0.23002E-01   -0.15789E-01 11344   0.256E+00    0.167E+00
DAV:   4    -0.858071583551E+03    0.30082E-02   -0.45655E-02 11616   0.150E+00    0.888E-01
DAV:   5    -0.858067749564E+03    0.38340E-02   -0.77459E-03 11144   0.505E-01    0.240E-01
DAV:   6    -0.858066948288E+03    0.80128E-03   -0.65363E-03 10320   0.422E-01    0.111E-01
DAV:   7    -0.858066788199E+03    0.16009E-03   -0.86888E-04  8416   0.164E-01    0.532E-02
DAV:   8    -0.858066579229E+03    0.20897E-03   -0.22443E-04  5224   0.941E-02    0.397E-02
DAV:   9    -0.858066529346E+03    0.49883E-04   -0.27529E-04  5536   0.859E-02    0.302E-02
DAV:  10    -0.858066452786E+03    0.76560E-04   -0.90651E-05  4368   0.695E-02    0.133E-02
DAV:  11    -0.858066390292E+03    0.62494E-04   -0.69605E-05  4272   0.579E-02    0.654E-03
DAV:  12    -0.858066407146E+03   -0.16855E-04   -0.52520E-05  4120   0.507E-02    0.439E-03
DAV:  13    -0.858066414415E+03   -0.72687E-05   -0.38357E-05  4032   0.399E-02
   1 F= -.85806641E+03 E0= -.85806641E+03  d E =-.111598E-66
```

Transport needs the bands' slopes within a few kT of each edge, which a uniform mesh smooths over where a valley is narrow. So the levels were found on a 6×6×4 mesh. No band bends sharply enough near an edge to need a finer spacing there. The mesh has 76 distinct k-points. 5 valence and 4 conduction bands come within 1.2 eV of the edges, and BoltzTraP2 fitted each by a Fourier series that reaches 103 Å in real space. The density, the levels and the fit took 8043 s on 16 CPUs (AMD EPYC).

These are the levels in eV that VASP returned at those k-points, beginning with the nearest to either edge. V1 is the highest valence level and C1 the lowest conduction level.

| k | V3 | V2 | V1 | C1 | C2 | C3 |
| --- | --- | --- | --- | --- | --- | --- |
| (0.5, 0, 0) | 0.5087 | 0.8744 | 0.9166 | 2.7850 | 3.4368 | 3.7902 |
| (0.5, 0.5, 0) | 0.3978 | 0.8104 | 1.1227 | 2.7942 | 3.5920 | 3.8448 |
| (0.333, 0.333, −0.25) | 0.4065 | 0.8141 | 1.1220 | 2.8042 | 3.5951 | 3.8612 |
| (0.5, 0.167, 0) | 0.4793 | 0.8437 | 0.9846 | 2.7860 | 3.4958 | 3.7878 |
| (0.5, 0.167, 0.25) | 0.4785 | 0.8516 | 0.9784 | 2.7880 | 3.5020 | 3.7903 |
| (0.5, 0.5, 0.25) | 0.3963 | 0.8154 | 1.1190 | 2.7928 | 3.5968 | 3.8370 |
| (0.5, 0.333, 0.25) | 0.4233 | 0.8247 | 1.0734 | 2.7896 | 3.5838 | 3.8435 |
| (0.5, 0.333, 0) | 0.4248 | 0.8188 | 1.0798 | 2.7909 | 3.5795 | 3.8434 |
| (0.5, 0.5, 0.5) | 0.3954 | 0.8203 | 1.1153 | 2.7913 | 3.5997 | 3.8246 |
| (0.5, 0, 0.25) | 0.5082 | 0.8773 | 0.9193 | 2.7915 | 3.4399 | 3.7961 |
| (0.5, 0.333, 0.5) | 0.4227 | 0.8297 | 1.0739 | 2.7915 | 3.5931 | 3.8426 |
| (0.333, 0.333, 0) | 0.4050 | 0.8138 | 1.1162 | 2.8049 | 3.5912 | 3.8438 |
| (0.333, 0.333, 0.5) | 0.4050 | 0.8201 | 1.1156 | 2.8028 | 3.5986 | 3.8462 |
| (0.5, 0.167, −0.25) | 0.4785 | 0.8466 | 0.9895 | 2.7925 | 3.4992 | 3.7979 |
| (0.5, 0.333, −0.25) | 0.4239 | 0.8237 | 1.0805 | 2.7927 | 3.5905 | 3.8367 |
| (0.167, 0.167, 0.5) | 0.4303 | 0.8191 | 1.1148 | 2.8248 | 3.6059 | 3.8822 |
| (0.167, 0.167, −0.25) | 0.4300 | 0.8167 | 1.1140 | 2.8254 | 3.6023 | 3.8779 |
| (0, 0, 0.5) | 0.4450 | 0.8184 | 1.1138 | 2.8352 | 3.6141 | 3.8993 |
| (0.5, 0.167, 0.5) | 0.4779 | 0.8545 | 0.9830 | 2.7944 | 3.5051 | 3.8033 |
| (0.5, 0, 0.5) | 0.5077 | 0.8815 | 0.9205 | 2.7977 | 3.4435 | 3.8065 |
| (0.333, 0.333, 0.25) | 0.4031 | 0.8197 | 1.1100 | 2.8036 | 3.5951 | 3.8294 |
| (0.333, 0, 0) | 0.4901 | 0.8522 | 0.9701 | 2.8001 | 3.4866 | 3.8049 |
| (0.333, 0.167, 0) | 0.4376 | 0.8247 | 1.0665 | 2.8006 | 3.5678 | 3.8434 |
| (0.333, 0.167, 0.25) | 0.4363 | 0.8296 | 1.0622 | 2.8007 | 3.5806 | 3.8481 |
| (0.333, −0.167, 0) | 0.5138 | 0.8672 | 0.9203 | 2.8018 | 3.4644 | 3.7843 |
| (0.333, 0.167, 0.5) | 0.4380 | 0.8290 | 1.0727 | 2.8024 | 3.5871 | 3.8608 |
| (0.333, 0.167, −0.25) | 0.4393 | 0.8241 | 1.0772 | 2.8024 | 3.5749 | 3.8499 |
| (0.333, −0.333, −0.25) | 0.4793 | 0.8434 | 0.9887 | 2.8027 | 3.5374 | 3.7638 |
| (0.333, −0.167, −0.25) | 0.5146 | 0.8726 | 0.9210 | 2.8037 | 3.4637 | 3.7785 |
| (0.333, 0, −0.25) | 0.4914 | 0.8495 | 0.9828 | 2.8042 | 3.4857 | 3.8046 |
| (0.333, −0.333, 0) | 0.4791 | 0.8379 | 0.9920 | 2.8042 | 3.5352 | 3.7739 |
| (0.333, 0, 0.25) | 0.4894 | 0.8553 | 0.9705 | 2.8044 | 3.4978 | 3.8163 |
| (0.333, 0.5, −0.25) | 0.4248 | 0.8216 | 1.0823 | 2.8053 | 3.5809 | 3.8497 |
| (0, 0, 0.25) | 0.4422 | 0.8206 | 1.1021 | 2.8353 | 3.6121 | 3.8766 |
| (0.333, 0.5, 0.5) | 0.4230 | 0.8299 | 1.0764 | 2.8060 | 3.5831 | 3.8327 |
| (0.167, 0.167, 0.25) | 0.4265 | 0.8223 | 1.1011 | 2.8250 | 3.6040 | 3.8479 |
| (0.333, 0.5, 0) | 0.4245 | 0.8200 | 1.0819 | 2.8070 | 3.5846 | 3.8359 |
| (0.167, 0.167, 0) | 0.4263 | 0.8199 | 1.1001 | 2.8255 | 3.5993 | 3.8477 |
| (0.333, 0.5, 0.25) | 0.4222 | 0.8282 | 1.0761 | 2.8078 | 3.5874 | 3.8197 |
| (0.333, 0, 0.5) | 0.4907 | 0.8524 | 0.9832 | 2.8083 | 3.4969 | 3.8174 |
| (0.333, −0.333, 0.5) | 0.4778 | 0.8532 | 0.9846 | 2.8084 | 3.5379 | 3.7674 |
| (0.333, −0.167, 0.25) | 0.5129 | 0.8721 | 0.9213 | 2.8096 | 3.4686 | 3.7950 |
| (0.333, −0.333, 0.25) | 0.4773 | 0.8477 | 0.9880 | 2.8097 | 3.5363 | 3.7811 |
| (0.333, −0.167, 0.5) | 0.5138 | 0.8763 | 0.9232 | 2.8115 | 3.4678 | 3.7875 |
| (0, 0, 0) | 0.4394 | 0.8227 | 1.0903 | 2.8354 | 3.6078 | 3.8549 |
| (0.167, 0, 0) | 0.4556 | 0.8312 | 1.0519 | 2.8255 | 3.5742 | 3.8501 |
| (0.167, 0, 0.25) | 0.4564 | 0.8307 | 1.0580 | 2.8263 | 3.5902 | 3.8587 |
| (0.167, 0, −0.25) | 0.4587 | 0.8284 | 1.0665 | 2.8264 | 3.5721 | 3.8553 |
| (0.167, 0.333, −0.25) | 0.4395 | 0.8230 | 1.0807 | 2.8296 | 3.5844 | 3.8574 |
| (0.167, 0, 0.5) | 0.4594 | 0.8278 | 1.0726 | 2.8271 | 3.5861 | 3.8657 |
| (0.167, 0.333, 0.5) | 0.4386 | 0.8291 | 1.0773 | 2.8294 | 3.5784 | 3.8470 |
| (0.167, −0.167, 0) | 0.5006 | 0.8537 | 0.9633 | 2.8297 | 3.5196 | 3.8093 |
| (0.167, 0.333, 0.25) | 0.4351 | 0.8326 | 1.0672 | 2.8301 | 3.5801 | 3.8279 |
| (0.167, 0.333, 0) | 0.4363 | 0.8267 | 1.0704 | 2.8302 | 3.5865 | 3.8367 |
| (0.167, −0.333, −0.25) | 0.5212 | 0.8617 | 0.9273 | 2.8302 | 3.5144 | 3.7583 |
| (0.167, −0.167, −0.25) | 0.5024 | 0.8525 | 0.9738 | 2.8303 | 3.5124 | 3.8007 |
| (0.167, 0.5, −0.25) | 0.4861 | 0.8392 | 0.9933 | 2.8304 | 3.5599 | 3.7671 |
| (0.167, −0.333, 0) | 0.5204 | 0.8578 | 0.9253 | 2.8322 | 3.5157 | 3.7733 |
| (0.167, 0.5, 0.5) | 0.4847 | 0.8500 | 0.9873 | 2.8323 | 3.5551 | 3.7610 |
| (0.167, 0.5, 0) | 0.4845 | 0.8408 | 0.9877 | 2.8326 | 3.5590 | 3.7782 |
| (0, 0.167, 0.5) | 0.4598 | 0.8278 | 1.0746 | 2.8395 | 3.5860 | 3.8629 |
| (0.167, −0.167, 0.25) | 0.5019 | 0.8497 | 0.9738 | 2.8333 | 3.5304 | 3.8132 |
| (0.167, −0.167, 0.5) | 0.5036 | 0.8484 | 0.9845 | 2.8340 | 3.5218 | 3.8045 |
| (0.167, 0.5, 0.25) | 0.4827 | 0.8515 | 0.9819 | 2.8345 | 3.5545 | 3.7734 |
| (0.167, −0.333, 0.5) | 0.5213 | 0.8667 | 0.9288 | 2.8346 | 3.5154 | 3.7563 |
| (0.167, −0.333, 0.25) | 0.5203 | 0.8632 | 0.9265 | 2.8365 | 3.5177 | 3.7722 |
| (0, 0.167, 0) | 0.4546 | 0.8319 | 1.0538 | 2.8388 | 3.5878 | 3.8493 |
| (0, 0.167, 0.25) | 0.4564 | 0.8325 | 1.0609 | 2.8390 | 3.5797 | 3.8499 |
| (0, 0.167, −0.25) | 0.4581 | 0.8272 | 1.0676 | 2.8394 | 3.5962 | 3.8628 |
| (0, 0.333, 0.25) | 0.4952 | 0.8533 | 0.9745 | 2.8433 | 3.5456 | 3.7851 |
| (0, 0.333, 0) | 0.4954 | 0.8480 | 0.9735 | 2.8439 | 3.5536 | 3.7963 |
| (0, 0.333, 0.5) | 0.4981 | 0.8473 | 0.9870 | 2.8439 | 3.5488 | 3.7806 |
| (0, 0.5, 0.5) | 0.5225 | 0.8625 | 0.9318 | 2.8440 | 3.5385 | 3.7437 |
| (0, 0.333, −0.25) | 0.4982 | 0.8419 | 0.9863 | 2.8445 | 3.5589 | 3.7889 |
| (0, 0.5, 0.25) | 0.5220 | 0.8579 | 0.9306 | 2.8447 | 3.5398 | 3.7542 |
| (0, 0.5, 0) | 0.5218 | 0.8552 | 0.9274 | 2.8454 | 3.5390 | 3.7679 |

BoltzTraP2 returned 1.1227 eV for the valence band's top and 2.7851 eV for the conduction band's bottom. Their difference is a gap of 1.662 eV, against 1.665 eV in the run that relaxed the cell, which had rVV10 and other settings. A semilocal gap is too narrow, and a hybrid functional widens it by mixing in exact exchange. In separate runs in our DFT code, the dielectric-dependent hybrid of r²SCAN made this state's gap 1.599 eV wider than r²SCAN did, so for transport the two sides were moved that much further apart. That matters only for carriers that heat excites across it, and leaves the masses as they are.

A series can swing between its points, so 40 further k-points beside the edges were calculated and kept out of the fit:

| k | V1 calculated | V1 fitted | C1 calculated | C1 fitted |
| --- | --- | --- | --- | --- |
| (0.322, 0.326, 0.007) | 1.1152 | 1.1152 | 2.8064 | 2.8064 |
| (0.325, 0.352, −0.039) | 1.1172 | 1.1171 | 2.8066 | 2.8066 |
| (0.365, 0.286, −0.024) | 1.1060 | 1.1063 | 2.7993 | 2.7993 |
| (0.392, 0.371, −0.102) | 1.1209 | 1.1206 | 2.7984 | 2.7984 |
| (0.322, 0.326, −0.493) | 1.1160 | 1.1159 | 2.8044 | 2.8044 |
| (0.325, 0.352, 0.461) | 1.1135 | 1.1134 | 2.8045 | 2.8044 |
| (0.365, 0.286, 0.476) | 1.1039 | 1.1042 | 2.7981 | 2.7981 |
| (0.392, 0.371, 0.398) | 1.1122 | 1.1121 | 2.7962 | 2.7963 |
| (0.322, 0.326, −0.243) | 1.1219 | 1.1218 | 2.8057 | 2.8058 |
| (0.325, 0.352, −0.289) | 1.1209 | 1.1208 | 2.8054 | 2.8055 |
| (0.365, 0.286, −0.274) | 1.1113 | 1.1116 | 2.7993 | 2.7994 |
| (0.392, 0.371, −0.352) | 1.1191 | 1.1189 | 2.7969 | 2.7970 |
| (0.488, −0.007, 0.007) | 0.9166 | 0.9168 | 2.7851 | 2.7851 |
| (0.491, 0.019, −0.039) | 0.9202 | 0.9195 | 2.7853 | 2.7853 |
| (−0.468, −0.047, −0.024) | 0.9349 | 0.9320 | 2.7855 | 2.7856 |
| (−0.441, 0.038, −0.102) | 0.9171 | 0.9205 | 2.7890 | 2.7891 |
| (0.488, −0.007, 0.257) | 0.9190 | 0.9193 | 2.7920 | 2.7920 |
| (0.491, 0.019, 0.211) | 0.9189 | 0.9200 | 2.7896 | 2.7897 |
| (−0.468, −0.047, 0.226) | 0.9429 | 0.9383 | 2.7915 | 2.7915 |
| (−0.441, 0.038, 0.148) | 0.9199 | 0.9222 | 2.7892 | 2.7892 |
| (0.488, 0.159, 0.007) | 0.9862 | 0.9861 | 2.7859 | 2.7859 |
| (0.491, 0.185, −0.039) | 1.0017 | 1.0022 | 2.7871 | 2.7871 |
| (−0.468, 0.12, −0.024) | 0.9448 | 0.9434 | 2.7865 | 2.7865 |
| (−0.441, 0.205, −0.102) | 0.9783 | 0.9759 | 2.7914 | 2.7915 |
| (0.488, 0.159, 0.257) | 0.9803 | 0.9803 | 2.7883 | 2.7883 |
| (0.491, 0.185, 0.211) | 0.9943 | 0.9944 | 2.7870 | 2.7871 |
| (−0.468, 0.12, 0.226) | 0.9392 | 0.9396 | 2.7888 | 2.7888 |
| (−0.441, 0.205, 0.148) | 0.9723 | 0.9700 | 2.7881 | 2.7883 |
| (0.488, 0.326, 0.257) | 1.0747 | 1.0748 | 2.7896 | 2.7896 |
| (0.491, 0.352, 0.211) | 1.0863 | 1.0863 | 2.7902 | 2.7902 |
| (−0.468, 0.286, 0.226) | 1.0330 | 1.0327 | 2.7888 | 2.7889 |
| (−0.441, 0.371, 0.148) | 1.0692 | 1.0698 | 2.7922 | 2.7921 |
| (0.488, 0.493, 0.007) | 1.1226 | 1.1226 | 2.7942 | 2.7943 |
| (0.491, −0.481, −0.039) | 1.1213 | 1.1213 | 2.7941 | 2.7941 |
| (−0.468, 0.453, −0.024) | 1.1131 | 1.1133 | 2.7944 | 2.7944 |
| (−0.441, −0.462, −0.102) | 1.1197 | 1.1195 | 2.7956 | 2.7956 |
| (0.488, 0.493, 0.257) | 1.1185 | 1.1184 | 2.7928 | 2.7928 |
| (0.491, −0.481, 0.211) | 1.1190 | 1.1189 | 2.7933 | 2.7934 |
| (−0.468, 0.453, 0.226) | 1.1095 | 1.1097 | 2.7927 | 2.7927 |
| (−0.441, −0.462, 0.148) | 1.1218 | 1.1215 | 2.7953 | 2.7952 |

Over all the bands, weighted by how near each level is to its edge, the root mean square miss is 0.5 meV. The series doesn't overshoot the calculated edges.

### Valleys and band edges

A valley is a minimum of a band's distance from the gap. Minima with a barrier of under 15 meV between them count as one valley, which is placed at a point of symmetry if it holds one, and its depth is that of its lowest point. These lie within 0.3 eV of their edge. Copies are those that symmetry makes, less any that are joined in that way, and more copies or bands hold more carriers at the same energy.

| Carriers | k | Depth (eV) | Copies | Bands |
| --- | --- | --- | --- | --- |
| holes | (0.5, 0.5, 0) | 0.000 | 1 | 1 |
| holes | (0.5, 0, 0.5) | 0.241 | 1 | 1 |
| electrons | (0.5, 0, 0) | 0.000 | 1 | 1 |

The highest valence band is 0.21 eV wide among the calculated points, and the lowest conduction band 0.06 eV.

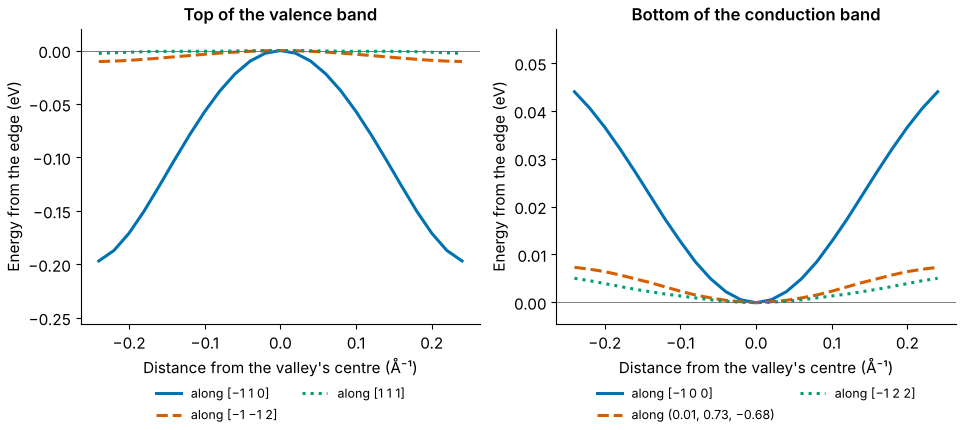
The interpolated bands of CsPoF3 (S3) near each edge, in r²SCAN, along the three principal axes of that side's conductivity. Thick lines are the band at the edge, and thin ones any of the next three that come into view. The two panels have their own scales.

The band at the holes' edge, in eV from that edge, through k = (0.5, 0.5, 0):

| Distance (Å⁻¹) | Along [−1 1 0] | Along [−1 −1 2] | Along [1 1 1] |
| --- | --- | --- | --- |
| −0.24 | −0.1969 | −0.0103 | −0.0027 |
| −0.22 | −0.1871 | −0.0099 | −0.0021 |
| −0.20 | −0.1709 | −0.0092 | −0.0016 |
| −0.18 | −0.1501 | −0.0082 | −0.0011 |
| −0.16 | −0.1266 | −0.0071 | −0.0008 |
| −0.14 | −0.1024 | −0.0059 | −0.0007 |
| −0.12 | −0.0789 | −0.0047 | −0.0007 |
| −0.10 | −0.0571 | −0.0035 | −0.0007 |
| −0.08 | −0.0378 | −0.0024 | −0.0006 |
| −0.06 | −0.0219 | −0.0015 | −0.0004 |
| −0.04 | −0.0099 | −0.0007 | −0.0002 |
| −0.02 | −0.0025 | −0.0002 | −0.0001 |
| 0.00 | 0.0000 | 0.0000 | 0.0000 |
| 0.02 | −0.0025 | −0.0002 | −0.0001 |
| 0.04 | −0.0099 | −0.0007 | −0.0002 |
| 0.06 | −0.0219 | −0.0015 | −0.0004 |
| 0.08 | −0.0378 | −0.0024 | −0.0006 |
| 0.10 | −0.0571 | −0.0035 | −0.0007 |
| 0.12 | −0.0789 | −0.0047 | −0.0007 |
| 0.14 | −0.1024 | −0.0059 | −0.0007 |
| 0.16 | −0.1266 | −0.0071 | −0.0008 |
| 0.18 | −0.1501 | −0.0082 | −0.0011 |
| 0.20 | −0.1709 | −0.0092 | −0.0016 |
| 0.22 | −0.1871 | −0.0099 | −0.0021 |
| 0.24 | −0.1969 | −0.0103 | −0.0027 |

Its rise is its mean move away from the gap at ±0.04 Å⁻¹, and a parabola has m/mₑ = 3.81 eV Å² × k² over that rise. These masses are the fitted series' at this one point, and the next section's average over all the warm carriers.

| Along | Rise (meV) | Mass (mₑ) |
| --- | --- | --- |
| [−1 1 0] | 9.90 | 0.62 |
| [−1 −1 2] | 0.70 | 8.7 |
| [1 1 1] | 0.20 | flat |

The band at the electrons' edge, in eV from that edge, through k = (0.5, 0, 0):

| Distance (Å⁻¹) | Along [−1 0 0] | Along (0.01, 0.73, −0.68) | Along [−1 2 2] |
| --- | --- | --- | --- |
| −0.24 | 0.0440 | 0.0073 | 0.0050 |
| −0.22 | 0.0406 | 0.0069 | 0.0045 |
| −0.20 | 0.0366 | 0.0064 | 0.0039 |
| −0.18 | 0.0321 | 0.0057 | 0.0033 |
| −0.16 | 0.0273 | 0.0049 | 0.0027 |
| −0.14 | 0.0223 | 0.0041 | 0.0022 |
| −0.12 | 0.0173 | 0.0032 | 0.0017 |
| −0.10 | 0.0127 | 0.0023 | 0.0013 |
| −0.08 | 0.0084 | 0.0015 | 0.0009 |
| −0.06 | 0.0049 | 0.0009 | 0.0005 |
| −0.04 | 0.0022 | 0.0004 | 0.0002 |
| −0.02 | 0.0005 | 0.0001 | 0.0000 |
| 0.00 | −0.0001 | −0.0001 | −0.0001 |
| 0.02 | 0.0005 | 0.0001 | 0.0000 |
| 0.04 | 0.0022 | 0.0004 | 0.0002 |
| 0.06 | 0.0049 | 0.0009 | 0.0005 |
| 0.08 | 0.0084 | 0.0015 | 0.0009 |
| 0.10 | 0.0127 | 0.0023 | 0.0013 |
| 0.12 | 0.0173 | 0.0032 | 0.0017 |
| 0.14 | 0.0223 | 0.0041 | 0.0022 |
| 0.16 | 0.0273 | 0.0049 | 0.0027 |
| 0.18 | 0.0321 | 0.0057 | 0.0033 |
| 0.20 | 0.0366 | 0.0064 | 0.0039 |
| 0.22 | 0.0406 | 0.0069 | 0.0045 |
| 0.24 | 0.0440 | 0.0073 | 0.0050 |

Its rises and masses are found in the same way. A rise that is smaller than the fit's miss gives only a rough mass.

| Along | Rise (meV) | Mass (mₑ) |
| --- | --- | --- |
| [−1 0 0] | 2.30 | 2.7 |
| (0.01, 0.73, −0.68) | 0.50 | 12 |
| [−1 2 2] | 0.30 | 20 |

### Effective masses

The mass that counts for conduction averages over every valley and band that the carriers occupy. With one time τ between collisions, σ = ne²τ/m, so the calculated σ/τ and n give the tensor 1/m without any knowledge of τ.

For holes at 300 K, BoltzTraP2 returned these densities and conductivities, with σ/τ in 10¹⁶ S/(m s):

| Fermi level into the band (eV) | Holes per cm³ | xx | xy | xz | yy | yz | zz |
| --- | --- | --- | --- | --- | --- | --- | --- |
| −0.260 | 1.39×10¹⁶ | 0.0262 | −0.0284 | −0.0002 | 0.0316 | −0.0001 | 0.0007 |
| −0.240 | 3.02×10¹⁶ | 0.0568 | −0.0615 | −0.0003 | 0.0686 | −0.0002 | 0.0015 |
| −0.220 | 6.55×10¹⁶ | 0.1230 | −0.1332 | −0.0007 | 0.1486 | −0.0005 | 0.0033 |
| −0.200 | 1.42×10¹⁷ | 0.2666 | −0.2888 | −0.0016 | 0.3221 | −0.0012 | 0.0072 |
| −0.180 | 3.08×10¹⁷ | 0.5778 | −0.6258 | −0.0035 | 0.6979 | −0.0025 | 0.0156 |
| −0.160 | 6.67×10¹⁷ | 1.2518 | −1.3556 | −0.0075 | 1.5119 | −0.0054 | 0.0338 |
| −0.140 | 1.44×10¹⁸ | 2.7098 | −2.9347 | −0.0163 | 3.2730 | −0.0118 | 0.0731 |
| −0.120 | 3.12×10¹⁸ | 5.8574 | −6.3436 | −0.0351 | 7.0747 | −0.0254 | 0.1578 |
| −0.100 | 6.73×10¹⁸ | 12.6199 | −13.6678 | −0.0752 | 15.2420 | −0.0545 | 0.3388 |
| −0.080 | 1.44×10¹⁹ | 27.0024 | −29.2468 | −0.1595 | 32.6102 | −0.1156 | 0.7196 |
| −0.060 | 3.04×10¹⁹ | 56.9499 | −61.6927 | −0.3300 | 68.7661 | −0.2390 | 1.4945 |
| −0.040 | 6.26×10¹⁹ | 116.7060 | −126.4620 | −0.6503 | 140.8750 | −0.4710 | 2.9679 |

Between those rows, the 1.0×10¹⁷ holes per cm³ of a net doping of 10¹⁷ have this σ/τ, in the same unit:

```
    0.1877    -0.2033    -0.0011
   -0.2033     0.2268    -0.0008
   -0.0011    -0.0008     0.0051
```

Dividing by ne²/mₑ = 0.2818, also in that unit, gives 1/m in 1/mₑ:

```
    0.666    -0.722    -0.004
   -0.722     0.805    -0.003
   -0.004    -0.003     0.018
```

Its principal masses are 0.68 along [−1 1 0], over 30 along [−1 −1 2] and over 30 along [1 1 1]. The conductivity mass of grains side by side is their harmonic mean, 2.01 mₑ. The Fermi level lies 0.209 eV from the edge, inside the gap, where one parabolic band of free electrons would hold 7.71×10¹⁵ per cm³. The density-of-states mass is therefore (1.00×10¹⁷/7.71×10¹⁵)^(2/3) = 5.52 mₑ.

With four different tenths of the k-points left out of the fit, though never the two at the edges, the conductivity mass is 1.993, 2.000, 2.005 and 2.009. Its largest change, 0.022 mₑ, is taken as the error from the sampling.

For electrons at 300 K, BoltzTraP2 returned these densities and conductivities, with σ/τ in 10¹⁶ S/(m s):

| Fermi level into the band (eV) | Electrons per cm³ | xx | xy | xz | yy | yz | zz |
| --- | --- | --- | --- | --- | --- | --- | --- |
| −0.280 | 1.47×10¹⁶ | 0.0056 | −0.0001 | 0.0000 | 0.0001 | 0.0000 | 0.0001 |
| −0.260 | 3.19×10¹⁶ | 0.0121 | −0.0001 | 0.0001 | 0.0003 | −0.0001 | 0.0003 |
| −0.240 | 6.92×10¹⁶ | 0.0262 | −0.0003 | 0.0001 | 0.0007 | −0.0002 | 0.0007 |
| −0.220 | 1.50×10¹⁷ | 0.0567 | −0.0006 | 0.0002 | 0.0015 | −0.0004 | 0.0014 |
| −0.200 | 3.25×10¹⁷ | 0.1229 | −0.0014 | 0.0005 | 0.0032 | −0.0009 | 0.0031 |
| −0.180 | 7.04×10¹⁷ | 0.2663 | −0.0030 | 0.0011 | 0.0070 | −0.0020 | 0.0066 |
| −0.160 | 1.53×10¹⁸ | 0.5767 | −0.0065 | 0.0025 | 0.0151 | −0.0043 | 0.0143 |
| −0.140 | 3.30×10¹⁸ | 1.2474 | −0.0142 | 0.0053 | 0.0326 | −0.0093 | 0.0310 |
| −0.120 | 7.14×10¹⁸ | 2.6921 | −0.0306 | 0.0115 | 0.0704 | −0.0201 | 0.0667 |
| −0.100 | 1.54×10¹⁹ | 5.7801 | −0.0656 | 0.0245 | 0.1511 | −0.0429 | 0.1426 |
| −0.080 | 3.29×10¹⁹ | 12.2761 | −0.1396 | 0.0515 | 0.3206 | −0.0904 | 0.3002 |
| −0.060 | 6.95×10¹⁹ | 25.4853 | −0.2906 | 0.1046 | 0.6647 | −0.1841 | 0.6118 |

Between those rows, the 1.0×10¹⁷ electrons per cm³ of a net doping of 10¹⁷ have this σ/τ, in the same unit:

```
    0.037828    -0.000429     0.000162
   -0.000429     0.000989    -0.000283
    0.000162    -0.000283     0.000941
```

Dividing by ne²/mₑ = 0.2818, also in that unit, gives 1/m in 1/mₑ:

```
    0.13424    -0.00152     0.00058
   -0.00152     0.00351    -0.00100
    0.00058    -0.00100     0.00334
```

Its principal masses are 7.4 along [1 0 0], over 30 along (0.01, 0.73, −0.68) and over 30 along [−1 2 2]. The conductivity mass of grains side by side is their harmonic mean, 21.3 mₑ. The Fermi level lies 0.230 eV from the edge, inside the gap, where one parabolic band of free electrons would hold 3.37×10¹⁵ per cm³. The density-of-states mass is therefore (1.00×10¹⁷/3.37×10¹⁵)^(2/3) = 9.58 mₑ.

With four different tenths of the k-points left out of the fit, though never the two at the edges, the conductivity mass is 21.38, 21.29, 21.29 and 21.29. Its largest change, 0.12 mₑ, is taken as the error from the sampling. BoltzTraP2's four fits and sums, for both carriers, took 4 s on 4 CPUs (AMD EPYC).

Hotter carriers reach further from the edge, where a band is no longer a parabola and other valleys begin:

| Carriers | T (K) | Lightest | Middle | Heaviest | Conductivity mass | Density-of-states mass |
| --- | --- | --- | --- | --- | --- | --- |
| holes | 300 | 0.685 | over 30 | over 30 | 2.01 | 5.52 |
| holes | 600 | 0.856 | over 30 | over 30 | 2.53 | 4.09 |
| holes | 900 | 1.13 | over 30 | over 30 | 3.35 | 3.44 |
| electrons | 300 | 7.45 | over 30 | over 30 | 21.3 | 9.58 |
| electrons | 600 | 14.0 | over 30 | over 30 | over 30 | 6.45 |
| electrons | 900 | 20.9 | over 30 | over 30 | over 30 | 4.82 |

### The undoped crystal

A band holds carriers as N = 2(m kT/2πħ²)^(3/2) levels at its edge would, with m the density-of-states mass above. Heat then excites nᵢ = √(N_c N_v) exp(−E_g/2kT) of each kind. The gap is 1.662 + 1.599 = 3.261 eV, with the correction from the dielectric-dependent hybrid of r²SCAN, and is kept at its value for atoms at rest. Hybrids differ in how much exact exchange they mix in, and so in the gap. In the calculation of this polymorph's optics, HSE06 widens it by 2.102 − 1.665 = 0.437 eV. That would multiply nᵢ at 300 K by exp((1.599 − 0.437) eV/2kT), which is about 5.8×10⁹, and shows how uncertain nᵢ is.

| T (K) | N_c (per cm³) | N_v (per cm³) | E_g/2kT | nᵢ (per cm³) | Fermi level above the valence top (eV) |
| --- | --- | --- | --- | --- | --- |
| 300 | 7.44×10²⁰ | 3.25×10²⁰ | 63.08 | 1.98×10⁻⁷ | 1.620 |
| 600 | 1.16×10²¹ | 5.88×10²⁰ | 31.54 | 1.66×10⁷ | 1.613 |
| 900 | 1.38×10²¹ | 8.34×10²⁰ | 21.03 | 7.93×10¹¹ | 1.611 |

### Limits

A mass's error bar is its largest change when a tenth of the k-points is left out of the fit. That covers the sampling alone, and not the functional or the model. Along [−1 −1 2] and [1 1 1] the holes' mass is over 3, so their motion that way would be by hopping, and band transport's values along it aren't to be believed. Spin–orbit coupling is left out of S3, though heavy elements make up much of a band edge in the run that relaxed the cell, so that side's mass is uncertain. No Boltzmann mobility is given for holes. It would need the static permittivity and the elastic constants of this cell from DFT. No Boltzmann mobility is given for electrons. The electrons' conductivity mass is over 3 electron masses, so they would go only about an atomic spacing between collisions, and band transport doesn't describe them. Whether the crystal can be doped is a question for its defects.

## Thermoelectric transport in CsPoF3 (S3)

The bands are VASP's, in r²SCAN, with a Hubbard U where the polymorph has one.

The values are those of state S3, which stands for the polymorph. The bands, and any rates of scattering, are those of the calculation of the carriers.

### From the bands alone

The Seebeck coefficient S is the mean entropy that a carrier takes with it, over its charge. It depends on how the time between collisions changes with energy, and not on its size, so with few carriers, all of one kind, the bands nearly settle it. Rigid bands are filled to each doping. Two simple models show how much it hangs on the scattering: one time for all carriers, and a rate in proportion to the density of states, as sound waves give. σ/τ is the conductivity for each second of that one time. A mean S is tr(σS)/tr σ, in which each direction counts by its conductivity, so off-diagonal terms can put it outside the three entries shown. The second model's rate can turn the sign of S, which is that model's doing and no prediction. Where heat excites about as many carriers as the doping gives, electrons and holes cancel in S, which then hangs on the gap and on the ratio of their times.

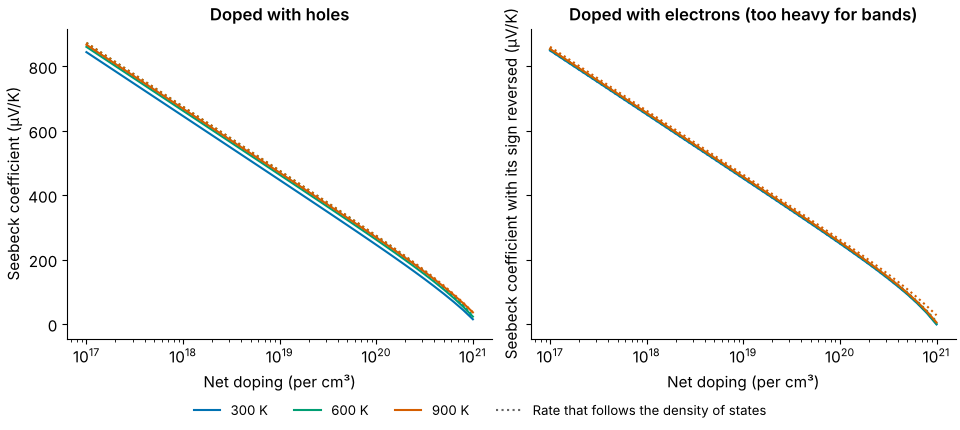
The Seebeck coefficient of CsPoF3 (S3) from its bands alone, for grains side by side. Solid lines give every carrier the same time between collisions, and dotted ones a rate of scattering in proportion to the density of states. Where the carriers are too heavy for bands, the values are only formal.

With holes, BoltzTraP2's sums give the following, with S in μV/K:

| T (K) | Net doping per cm³ | Fermi level into the band (eV) | S xx | S yy | S zz | Mean S | Mean S in the second model | σ/τ (S/(m s)) |
| --- | --- | --- | --- | --- | --- | --- | --- | --- |
| 300 | 10¹⁷ | −0.209 | +829 | +806 | +790 | +844 | +867 | 1.40×10¹⁵ |
| 300 | 3×10¹⁷ | −0.181 | +734 | +711 | +695 | +750 | +772 | 4.20×10¹⁵ |
| 300 | 10¹⁸ | −0.150 | +630 | +607 | +591 | +646 | +668 | 1.40×10¹⁶ |
| 300 | 3×10¹⁸ | −0.121 | +536 | +513 | +496 | +551 | +574 | 4.19×10¹⁶ |
| 300 | 10¹⁹ | −0.090 | +432 | +409 | +392 | +447 | +470 | 1.40×10¹⁷ |
| 300 | 3×10¹⁹ | −0.060 | +336 | +313 | +296 | +352 | +375 | 4.18×10¹⁷ |
| 300 | 10²⁰ | −0.026 | +229 | +207 | +189 | +246 | +269 | 1.38×10¹⁸ |
| 300 | 3×10²⁰ | +0.012 | +126 | +105 | +84 | +145 | +168 | 3.99×10¹⁸ |
| 300 | 10²¹ | +0.095 | −8 | +10 | −29 | +15 | +21 | 1.01×10¹⁹ |
| 600 | 10¹⁷ | −0.449 | +847 | +839 | +820 | +861 | +873 | 1.11×10¹⁵ |
| 600 | 3×10¹⁷ | −0.392 | +752 | +744 | +725 | +766 | +778 | 3.34×10¹⁵ |
| 600 | 10¹⁸ | −0.330 | +648 | +640 | +621 | +662 | +675 | 1.11×10¹⁶ |
| 600 | 3×10¹⁸ | −0.273 | +554 | +545 | +526 | +568 | +580 | 3.33×10¹⁶ |
| 600 | 10¹⁹ | −0.210 | +450 | +442 | +422 | +464 | +476 | 1.11×10¹⁷ |
| 600 | 3×10¹⁹ | −0.152 | +354 | +346 | +327 | +368 | +380 | 3.31×10¹⁷ |
| 600 | 10²⁰ | −0.087 | +248 | +241 | +221 | +262 | +274 | 1.08×10¹⁸ |
| 600 | 3×10²⁰ | −0.019 | +145 | +142 | +119 | +160 | +170 | 3.06×10¹⁸ |
| 600 | 10²¹ | +0.089 | +11 | +31 | 0 | +23 | +25 | 7.13×10¹⁸ |
| 900 | 10¹⁷ | −0.700 | +858 | +858 | +841 | +867 | +874 | 8.41×10¹⁴ |
| 900 | 3×10¹⁷ | −0.615 | +763 | +763 | +746 | +773 | +779 | 2.52×10¹⁵ |
| 900 | 10¹⁸ | −0.522 | +660 | +660 | +642 | +669 | +675 | 8.40×10¹⁵ |
| 900 | 3×10¹⁸ | −0.436 | +565 | +565 | +548 | +574 | +580 | 2.52×10¹⁶ |
| 900 | 10¹⁹ | −0.343 | +461 | +461 | +444 | +470 | +476 | 8.38×10¹⁶ |
| 900 | 3×10¹⁹ | −0.256 | +366 | +366 | +349 | +375 | +381 | 2.50×10¹⁷ |
| 900 | 10²⁰ | −0.159 | +260 | +261 | +243 | +269 | +275 | 8.12×10¹⁷ |
| 900 | 3×10²⁰ | −0.063 | +159 | +162 | +144 | +167 | +172 | 2.26×10¹⁸ |
| 900 | 10²¹ | +0.073 | +33 | +48 | +27 | +36 | +36 | 5.17×10¹⁸ |

With four different tenths of the k-points left out of the fit, the mean S at 300 K and 10¹⁹ holes per cm³ is +446.8, +446.9, +446.8 and +447.4.

With electrons, which are too heavy for band transport, so that these are formal values, BoltzTraP2's sums give the following, with S in μV/K:

| T (K) | Net doping per cm³ | Fermi level into the band (eV) | S xx | S yy | S zz | Mean S | Mean S in the second model | σ/τ (S/(m s)) |
| --- | --- | --- | --- | --- | --- | --- | --- | --- |
| 300 | 10¹⁷ | −0.230 | −850 | −857 | −816 | −850 | −850 | 1.33×10¹⁴ |
| 300 | 3×10¹⁷ | −0.202 | −756 | −763 | −721 | −755 | −755 | 3.98×10¹⁴ |
| 300 | 10¹⁸ | −0.171 | −652 | −659 | −617 | −651 | −651 | 1.32×10¹⁵ |
| 300 | 3×10¹⁸ | −0.142 | −557 | −564 | −523 | −556 | −556 | 3.97×10¹⁵ |
| 300 | 10¹⁹ | −0.111 | −453 | −460 | −419 | −452 | −452 | 1.32×10¹⁶ |
| 300 | 3×10¹⁹ | −0.082 | −357 | −365 | −323 | −357 | −357 | 3.92×10¹⁶ |
| 300 | 10²⁰ | −0.050 | −251 | −259 | −216 | −250 | −250 | 1.26×10¹⁷ |
| 300 | 3×10²⁰ | −0.018 | −147 | −158 | −113 | −146 | −147 | 3.41×10¹⁷ |
| 300 | 10²¹ | +0.031 | +1 | −20 | +33 | +1 | −1 | 6.71×10¹⁷ |
| 600 | 10¹⁷ | −0.484 | −853 | −861 | −835 | −852 | −855 | 7.01×10¹³ |
| 600 | 3×10¹⁷ | −0.427 | −758 | −766 | −740 | −758 | −760 | 2.10×10¹⁴ |
| 600 | 10¹⁸ | −0.365 | −654 | −662 | −636 | −654 | −656 | 7.00×10¹⁴ |
| 600 | 3×10¹⁸ | −0.308 | −559 | −568 | −542 | −559 | −561 | 2.10×10¹⁵ |
| 600 | 10¹⁹ | −0.246 | −455 | −464 | −438 | −455 | −457 | 6.97×10¹⁵ |
| 600 | 3×10¹⁹ | −0.188 | −360 | −368 | −342 | −360 | −362 | 2.07×10¹⁶ |
| 600 | 10²⁰ | −0.124 | −253 | −262 | −235 | −253 | −255 | 6.66×10¹⁶ |
| 600 | 3×10²⁰ | −0.061 | −149 | −158 | −131 | −149 | −152 | 1.79×10¹⁷ |
| 600 | 10²¹ | +0.030 | 0 | −13 | +16 | −1 | −7 | 3.52×10¹⁷ |
| 900 | 10¹⁷ | −0.739 | −854 | −880 | −842 | −854 | −861 | 4.72×10¹³ |
| 900 | 3×10¹⁷ | −0.654 | −759 | −785 | −747 | −760 | −766 | 1.41×10¹⁴ |
| 900 | 10¹⁸ | −0.561 | −655 | −681 | −643 | −656 | −663 | 4.71×10¹⁴ |
| 900 | 3×10¹⁸ | −0.475 | −560 | −587 | −549 | −561 | −568 | 1.41×10¹⁵ |
| 900 | 10¹⁹ | −0.382 | −456 | −483 | −445 | −457 | −464 | 4.69×10¹⁵ |
| 900 | 3×10¹⁹ | −0.296 | −361 | −388 | −349 | −361 | −368 | 1.39×10¹⁶ |
| 900 | 10²⁰ | −0.199 | −254 | −282 | −242 | −255 | −262 | 4.48×10¹⁶ |
| 900 | 3×10²⁰ | −0.105 | −150 | −184 | −138 | −151 | −160 | 1.20×10¹⁷ |
| 900 | 10²¹ | +0.030 | −2 | −80 | +9 | −5 | −27 | 2.38×10¹⁷ |

With four different tenths of the k-points left out of the fit, the mean S at 300 K and 10¹⁹ electrons per cm³ is −452.6, −452.3, −452.2 and −452.4.

### Limits

The error bar on a Seebeck coefficient from the bands alone is its largest change when a tenth of the k-points is left out of the fit. That covers the sampling alone, and not the functional or the model. Along [−1 −1 2] and [1 1 1] the holes' mass is over 3, so their motion that way would be by hopping, and band transport's values along it aren't to be believed. Spin–orbit coupling is left out of S3, though heavy elements make up much of a band edge in the run that relaxed the cell, so that side's mass is uncertain. No power factor is given for holes. It would need the static permittivity and the elastic constants of this cell from DFT. No power factor is given for electrons. The electrons' conductivity mass is over 3 electron masses, so they would go only about an atomic spacing between collisions, and band transport doesn't describe them. The electrons are so heavy that they may hop, and the Seebeck coefficient of a band then doesn't apply. The bands are taken as rigid, and as they are at 0 K. Whether the crystal can be doped so far, or survives these temperatures, isn't decided here.
